# Simulated properties of Ga2Sb5F21, polymorph S6

The nominal charges in Ga2Sb5F21 are Ga +3, Sb +3 and F -1. A structure search gave the polymorphs and their orderings their names. “The learned potential” is the interatomic potential of that search. These logs supplement a report on the compound, whose other calculations supply the inputs that aren't derived here.

S6, an ordered state, as relaxed in r²SCAN+rVV10 with no U, in fractional coordinates:
P1; a 9.075, b 9.361, c 10.131, α 90.6, β 92.3, γ 110.5
Ga 0.392 0.932 0.442
Ga 0.559 0.236 0.218
Ga 0.399 0.433 0.443
Ga 0.556 0.728 0.218
Sb 0.123 0.642 0.671
Sb 0.975 0.374 0.328
Sb 0.341 0.899 0.974
Sb 0.658 0.264 0.671
Sb 0.847 0.108 0.994
Sb 0.115 0.146 0.672
Sb 0.959 0.868 0.337
Sb 0.337 0.403 0.970
Sb 0.622 0.782 0.691
Sb 0.854 0.617 0.990
F 0.536 0.013 0.889
F 0.998 0.031 0.213
F 0.216 0.963 0.358
F 0.012 0.789 0.087
F 0.318 0.799 0.760
F 0.563 0.851 0.076
F 0.794 0.259 0.887
F 0.257 0.746 0.508
F 0.749 0.724 0.572
F 0.566 0.890 0.532
F 0.791 0.986 0.719
F 0.715 0.167 0.143
F 0.248 0.033 0.886
F 0.036 0.172 0.869
F 0.400 0.074 0.121
F 0.400 0.060 0.584
F 0.987 0.270 0.624
F 0.967 0.024 0.470
F 0.411 0.806 0.296
F 0.735 0.376 0.314
F 0.544 0.099 0.359
F 0.521 0.551 0.896
F 0.004 0.537 0.207
F 0.225 0.474 0.355
F 0.006 0.284 0.089
F 0.514 0.279 0.796
F 0.569 0.366 0.082
F 0.798 0.769 0.889
F 0.240 0.261 0.508
F 0.268 0.344 0.753
F 0.558 0.372 0.538
F 0.792 0.476 0.719
F 0.722 0.671 0.143
F 0.223 0.537 0.917
F 0.041 0.692 0.858
F 0.395 0.563 0.131
F 0.414 0.567 0.582
F 0.047 0.803 0.626
F 0.973 0.522 0.466
F 0.408 0.302 0.300
F 0.728 0.879 0.310
F 0.550 0.593 0.356
Ga has 6 F at 1.83–1.95 Å; Sb has 3 or 4 F at 1.90–2.32 Å (uncounted ones from 2.41).
By those neighbours, the Ga polyhedra share corners with one another and form chains; the Sb polyhedra share corners with one another and form isolated groups. All the bonds between cations and anions together form a three-dimensional network.

A calculation below may use another cell or other axes, or relax the structure again.

## Thermal expansion and heat capacity of polymorph S6

The phonons here are calculated in the learned interatomic potential that was used for the structure search.

A harmonic crystal doesn't expand. A real one does because its frequencies change with strain, so that straining it can lower the phonons' free energy at the cost of some elastic energy. Two routes are taken. The first expands to first order about the static structure, which gives every direction. The second finds the least of the free energy over several volumes, which also gives the bulk modulus against temperature, but it keeps the static shape of the cell at each volume. Neither includes the change of frequency that the phonons' own amplitudes bring.

### Polymorph S6

The structure (P1, 56 atoms) was taken from DFT and relaxed again in the learned potential, since phonons need a structure at rest in the forces that are used. Its volume went from 14.380 to 14.554 Å³ per atom, a change of 1.2%, and the furthest that an atom moved within the cell was 0.102 Å. The conventional cell is then a = 9.053, b = 9.402 and c = 10.207 Å, with α = 90.5°, β = 92.2° and γ = 110.1°.

The force constants come from moving each of the 56 atoms of the primitive cell by ±0.02 Å along three axes, in a supercell of 2968 atoms whose shortest repeat is 36.2 Å. On a mesh of 8×6×6 wave vectors, which avoids Γ, the frequencies reach 20.05 THz and average 8.08 THz. As interpolated, the lowest is imaginary, at 0.26i THz, and the 0.02% of the modes that are imaginary or under 0.1 THz are left out of every sum.

The softest interpolated modes were calculated again in supercells that hold their wave vectors, which are given in the conventional cell's reciprocal axes.

| q | Atoms in the supercell | Lowest mode as interpolated (THz) | Calculated directly (THz) |
| --- | --- | --- | --- |
| (−1/21, 2/21, 2/21) | 1176 | 0.29i | 0.20 |
| (0, 1/8, 0) | 448 | 0.28i | 0.18 |

The mesh's modes are spread as follows, per atom of the crystal. Each mode is divided among the elements by their shares of its kinetic energy.

| Frequency (THz) | All | F | Ga | Sb |
| --- | --- | --- | --- | --- |
| 0.00 to 0.67 | 0.0136 | 0.0052 | 0.0014 | 0.0070 |
| 0.67 to 1.34 | 0.0877 | 0.0371 | 0.0063 | 0.0443 |
| 1.34 to 2.00 | 0.1749 | 0.0718 | 0.0099 | 0.0931 |
| 2.00 to 2.67 | 0.1851 | 0.0942 | 0.0099 | 0.0811 |
| 2.67 to 3.34 | 0.1966 | 0.1115 | 0.0116 | 0.0735 |
| 3.34 to 4.01 | 0.1858 | 0.1184 | 0.0124 | 0.0550 |
| 4.01 to 4.68 | 0.1572 | 0.1144 | 0.0085 | 0.0343 |
| 4.68 to 5.35 | 0.1332 | 0.1082 | 0.0074 | 0.0176 |
| 5.35 to 6.01 | 0.1498 | 0.1245 | 0.0115 | 0.0138 |
| 6.01 to 6.68 | 0.1565 | 0.1272 | 0.0179 | 0.0114 |
| 6.68 to 7.35 | 0.1591 | 0.1362 | 0.0130 | 0.0099 |
| 7.35 to 8.02 | 0.1652 | 0.1425 | 0.0116 | 0.0111 |
| 8.02 to 8.69 | 0.1553 | 0.1326 | 0.0115 | 0.0112 |
| 8.69 to 9.36 | 0.1173 | 0.0987 | 0.0099 | 0.0087 |
| 9.36 to 10.02 | 0.0838 | 0.0676 | 0.0098 | 0.0064 |
| 10.02 to 10.69 | 0.0750 | 0.0562 | 0.0153 | 0.0035 |
| 10.69 to 11.36 | 0.0623 | 0.0499 | 0.0102 | 0.0022 |
| 11.36 to 12.03 | 0.0270 | 0.0233 | 0.0025 | 0.0011 |
| 12.03 to 12.70 | 0.0398 | 0.0367 | 0.0023 | 0.0009 |
| 12.70 to 13.37 | 0.0360 | 0.0332 | 0.0018 | 0.0009 |
| 13.37 to 14.03 | 0.0623 | 0.0559 | 0.0044 | 0.0019 |
| 14.03 to 14.70 | 0.0620 | 0.0555 | 0.0043 | 0.0021 |
| 14.70 to 15.37 | 0.0580 | 0.0512 | 0.0034 | 0.0034 |
| 15.37 to 16.04 | 0.0590 | 0.0508 | 0.0041 | 0.0041 |
| 16.04 to 16.71 | 0.0895 | 0.0773 | 0.0051 | 0.0072 |
| 16.71 to 17.37 | 0.0577 | 0.0499 | 0.0015 | 0.0063 |
| 17.37 to 18.04 | 0.0443 | 0.0384 | 0.0011 | 0.0048 |
| 18.04 to 18.71 | 0.1013 | 0.0895 | 0.0036 | 0.0081 |
| 18.71 to 19.38 | 0.0681 | 0.0609 | 0.0015 | 0.0057 |
| 19.38 to 20.05 | 0.0363 | 0.0311 | 0.0004 | 0.0048 |

#### Heat capacity and entropy

With x = hν/kT, a mode adds k·x²eˣ/(eˣ − 1)² to the heat capacity, k[x/(eˣ − 1) − ln(1 − e⁻ˣ)] to the entropy, and hν/2 + kT ln(1 − e⁻ˣ) to the free energy. These are averaged over the mesh, and given per atom. The mean square frequency is 93.53 THz², which corresponds to a Debye temperature of (h/k)·√(5⟨ν²⟩/3) = 599 K.

| T (K) | Free energy (meV) | Energy (meV) | Entropy (k) | Cv (k) | Cv (J/(g K)) |
| --- | --- | --- | --- | --- | --- |
| 0 | 50.13 | 50.13 | 0.0000 | 0.0000 | 0.0000 |
| 30 | 50.01 | 50.41 | 0.1534 | 0.3144 | 0.0638 |
| 40 | 49.83 | 50.75 | 0.2674 | 0.4863 | 0.0987 |
| 50 | 49.55 | 51.25 | 0.3941 | 0.6546 | 0.1328 |
| 75 | 48.34 | 53.08 | 0.7344 | 1.0405 | 0.2111 |
| 100 | 46.38 | 55.68 | 1.0795 | 1.3635 | 0.2767 |
| 125 | 43.69 | 58.92 | 1.4131 | 1.6275 | 0.3303 |
| 150 | 40.30 | 62.66 | 1.7296 | 1.8434 | 0.3741 |
| 200 | 31.58 | 71.34 | 2.3070 | 2.1652 | 0.4394 |
| 250 | 20.52 | 81.17 | 2.8151 | 2.3823 | 0.4834 |
| 300 | 7.41 | 91.77 | 3.2634 | 2.5305 | 0.5135 |
| 350 | −7.53 | 102.91 | 3.6617 | 2.6340 | 0.5345 |
| 400 | −24.08 | 114.43 | 4.0185 | 2.7081 | 0.5496 |
| 450 | −42.10 | 126.22 | 4.3408 | 2.7626 | 0.5606 |
| 500 | −61.45 | 138.22 | 4.6341 | 2.8034 | 0.5689 |
| 600 | −103.67 | 162.64 | 5.1505 | 2.8594 | 0.5803 |
| 700 | −150.01 | 187.44 | 5.5942 | 2.8947 | 0.5874 |
| 800 | −199.92 | 212.49 | 5.9823 | 2.9183 | 0.5922 |
| 900 | −252.99 | 237.71 | 6.3271 | 2.9348 | 0.5956 |
| 1000 | −308.87 | 263.06 | 6.6369 | 2.9467 | 0.5980 |

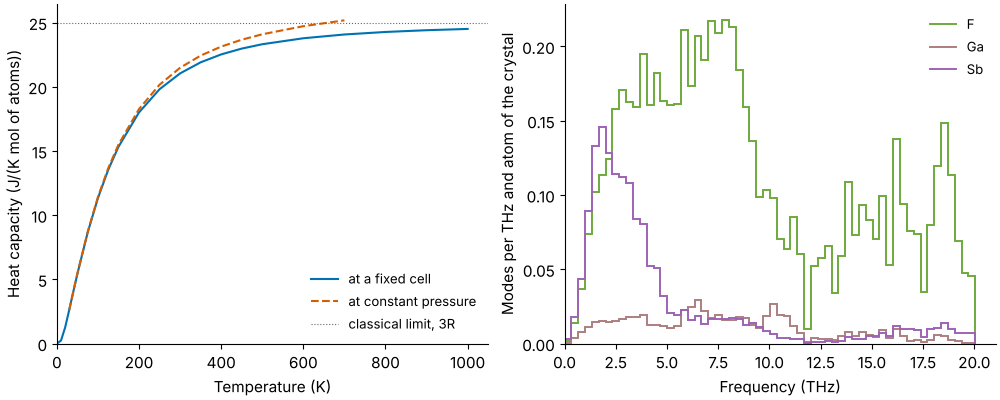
The lattice's heat capacity in S6 (left), and the density of the phonons from which it comes, divided among the elements by their shares of each mode's kinetic energy (right). The curve at constant pressure ends before the strain from warming passes 1.7% in the mean or 3% in one direction.

#### Stiffness

The cell was strained by ±0.6% in each of the six Voigt directions, with shears as engineering strains, and its atoms were relaxed each time. x, y and z are the Cartesian axes in which the conventional cell's unit vectors are a = (1.000, 0.000, 0.000), b = (−0.343, 0.939, 0.000), c = (−0.039, −0.024, 0.999). Stresses are in GPa, and positive in tension.

| Strain | xx | yy | zz | yz | xz | xy | Energy (meV/atom) | Largest shift (Å) |
| --- | --- | --- | --- | --- | --- | --- | --- | --- |
| +xx | 0.321 | 0.076 | 0.130 | −0.029 | −0.025 | 0.036 | 0.090 | 0.035 |
| −xx | −0.328 | −0.081 | −0.137 | 0.030 | 0.027 | −0.042 | 0.089 | 0.034 |
| +yy | 0.076 | 0.215 | 0.110 | −0.001 | 0.020 | −0.029 | 0.061 | 0.020 |
| −yy | −0.081 | −0.227 | −0.116 | −0.001 | −0.020 | 0.029 | 0.063 | 0.020 |
| +zz | 0.133 | 0.108 | 0.223 | 0.012 | −0.016 | 0.009 | 0.062 | 0.032 |
| −zz | −0.135 | −0.117 | −0.243 | −0.016 | 0.012 | −0.010 | 0.067 | 0.031 |
| +yz | −0.030 | 0.000 | 0.012 | 0.127 | 0.030 | 0.014 | 0.037 | 0.019 |
| −yz | 0.029 | −0.001 | −0.018 | −0.128 | −0.029 | −0.015 | 0.037 | 0.018 |
| +xz | −0.025 | 0.019 | −0.015 | 0.029 | 0.141 | −0.002 | 0.038 | 0.026 |
| −xz | 0.026 | −0.021 | 0.013 | −0.030 | −0.139 | 0.002 | 0.038 | 0.028 |
| +xy | 0.038 | −0.030 | 0.009 | 0.015 | −0.002 | 0.051 | 0.016 | 0.014 |
| −xy | −0.039 | 0.028 | −0.011 | −0.015 | 0.002 | −0.053 | 0.016 | 0.013 |

Each column of the stiffness is the difference between two such stresses over 0.012. So C₁₁ = (0.321 − (−0.328))/0.012 = 54.1 GPa. Making the matrix symmetric and giving it the relaxed structure's symmetry changes no entry by more than 0.1 GPa.

| C (GPa) | xx | yy | zz | yz | xz | xy |
| --- | --- | --- | --- | --- | --- | --- |
| xx | 54.1 | 13.1 | 22.3 | −4.9 | −4.3 | 6.5 |
| yy | 13.1 | 36.9 | 18.8 | 0.1 | 3.3 | −4.9 |
| zz | 22.3 | 18.8 | 38.8 | 2.4 | −2.3 | 1.6 |
| yz | −4.9 | 0.1 | 2.4 | 21.3 | 4.9 | 2.5 |
| xz | −4.3 | 3.3 | −2.3 | 4.9 | 23.3 | −0.3 |
| xy | 6.5 | −4.9 | 1.6 | 2.5 | −0.3 | 8.6 |

Its least eigenvalue is 5.4 GPa, so it resists every strain. Its inverse is the compliance S, and one over the sum of S's upper left nine entries is the static bulk modulus under even pressure, 25.7 GPa.

#### Grüneisen parameters

The force constants were calculated again in each of the twelve strained cells. A mode with eigenvector e and angular frequency ω then has γᵢ = −⟨e|∂D/∂εᵢ|e⟩/(2ω²) = −∂ln ω/∂εᵢ, where D is the dynamical matrix, and its volume parameter is the mean of γ along x, y and z. The optical modes at Γ are these. Modes within 0.005 THz share their mean. No separate long-range electric term is added to the phonons, so the splitting of longitudinal from transverse optical modes is missing at Γ and rough near it.

| Mode | THz | Mostly | γ xx | γ yy | γ zz | γ volume |
| --- | --- | --- | --- | --- | --- | --- |
| 4 | 0.86 | F 63% | −3.96 | 2.56 | 0.96 | −0.15 |
| 5 | 1.07 | Sb 62% | 2.62 | 0.15 | 4.66 | 2.48 |
| 6 | 1.32 | F 52% | 2.56 | 1.67 | 0.82 | 1.68 |
| 7 | 1.43 | F 51% | 0.76 | 2.21 | 1.23 | 1.40 |
| 8 | 1.45 | Sb 56% | 0.66 | 2.24 | 1.90 | 1.60 |
| 9 | 1.56 | Sb 49% | 0.38 | 1.72 | 1.38 | 1.16 |
| 10 | 1.64 | Sb 61% | 0.89 | 2.28 | 3.05 | 2.07 |
| 11 | 1.70 | Sb 58% | 1.14 | 2.69 | 1.90 | 1.91 |
| 12 | 1.77 | Sb 54% | 1.43 | 1.41 | 1.54 | 1.46 |
| 13 | 1.81 | Sb 50% | 1.53 | 1.55 | 2.23 | 1.77 |
| 14 | 1.90 | Sb 60% | 1.95 | 0.84 | 1.75 | 1.52 |
| 15 | 1.97 | Sb 55% | 2.42 | 1.33 | 2.04 | 1.93 |
| 16 | 2.02 | Sb 63% | 1.45 | 0.97 | 1.47 | 1.30 |
| 17 | 2.11 | Sb 50% | 0.74 | 1.58 | 1.90 | 1.41 |
| 18 | 2.15 | Sb 47% | 1.59 | 2.08 | 2.05 | 1.91 |
| 19 | 2.22 | F 49% | 1.51 | 1.45 | 2.06 | 1.67 |
| 20 | 2.29 | F 62% | 2.07 | 1.38 | 1.91 | 1.78 |
| 21 | 2.33 | F 60% | 1.81 | 1.93 | 1.94 | 1.89 |
| 22 | 2.39 | Sb 49% | 0.98 | 1.53 | 1.89 | 1.47 |
| 23 | 2.42 | F 66% | 0.54 | 1.38 | 1.46 | 1.13 |
| 24 | 2.50 | F 63% | 1.69 | 1.73 | 1.22 | 1.55 |
| 25 | 2.54 | F 56% | 1.49 | 1.34 | 0.92 | 1.25 |
| 26 | 2.64 | F 52% | 1.84 | 1.39 | 2.12 | 1.78 |
| 27 | 2.74 | F 75% | 0.85 | 2.06 | 2.82 | 1.91 |
| 28 | 2.76 | Sb 52% | 1.68 | 1.52 | 2.36 | 1.85 |
| 29 | 2.82 | F 46% | 1.33 | 1.90 | 1.26 | 1.50 |
| 30 | 2.91 | F 52% | 1.16 | 1.50 | 1.70 | 1.45 |
| 31 | 2.93 | F 54% | 1.29 | 1.75 | 2.34 | 1.79 |
| 32 | 2.98 | F 60% | 1.52 | 0.94 | 1.05 | 1.17 |
| 33 | 3.06 | Sb 51% | 1.47 | 1.39 | 2.47 | 1.78 |
| 34 | 3.15 | F 50% | 1.34 | 1.27 | 1.76 | 1.46 |
| 35 | 3.19 | F 54% | 0.92 | 0.98 | 1.60 | 1.17 |
| 36 | 3.22 | F 50% | 1.04 | 1.57 | 2.23 | 1.61 |
| 37 | 3.34 | F 54% | 1.06 | 1.96 | 2.17 | 1.73 |
| 38 | 3.42 | F 72% | 0.92 | 1.16 | 0.82 | 0.97 |
| 39 | 3.47 | F 53% | 0.83 | 0.83 | 1.69 | 1.11 |
| 40 | 3.56 | F 58% | 0.81 | 1.31 | 1.02 | 1.05 |
| 41 | 3.66 | F 71% | 0.86 | 1.83 | 1.18 | 1.29 |
| 42 | 3.68 | F 73% | 0.81 | 1.32 | 1.67 | 1.27 |
| 43 | 3.70 | F 61% | 0.54 | 0.85 | 1.23 | 0.87 |
| 44 | 3.73 | F 56% | 1.19 | 0.88 | 0.46 | 0.84 |
| 45 | 3.91 | F 74% | 1.18 | 0.88 | 0.60 | 0.88 |
| 46 | 3.95 | F 65% | 1.76 | 0.85 | 1.80 | 1.47 |
| 47 | 4.01 | F 68% | 1.15 | 1.15 | 1.48 | 1.26 |
| 48 | 4.06 | F 63% | 1.43 | 0.59 | 0.86 | 0.96 |
| 49 | 4.14 | F 75% | 0.99 | 1.37 | 1.11 | 1.16 |
| 50 | 4.21 | F 68% | 1.67 | 1.49 | 1.33 | 1.50 |
| 51 | 4.30 | F 80% | 1.16 | 1.02 | 1.11 | 1.10 |
| 52 | 4.33 | F 67% | 1.25 | 1.02 | 1.17 | 1.15 |
| 53 | 4.36 | F 75% | 0.97 | 1.13 | 1.24 | 1.11 |
| 54 | 4.41 | F 71% | 0.70 | 0.84 | 0.87 | 0.81 |
| 55 | 4.51 | F 79% | 1.09 | 0.90 | 1.20 | 1.06 |
| 56 | 4.61 | F 74% | 1.02 | 0.88 | 1.43 | 1.11 |
| 57 | 4.70 | F 82% | 0.97 | 0.93 | 1.53 | 1.14 |
| 58 | 4.74 | F 73% | 0.85 | 0.68 | 1.30 | 0.94 |
| 59 | 4.83 | F 83% | 1.36 | 0.95 | 1.46 | 1.25 |
| 60 | 5.03 | F 82% | 0.94 | 0.98 | 1.46 | 1.13 |
| 61 | 5.12 | F 86% | 0.07 | 0.49 | 0.81 | 0.46 |
| 62 | 5.18 | F 87% | 0.85 | 0.42 | 0.83 | 0.70 |
| 63 | 5.26 | F 78% | 0.61 | 0.60 | 0.90 | 0.70 |
| 64 | 5.36 | F 88% | 0.46 | 0.67 | 1.04 | 0.72 |
| 65 | 5.45 | F 82% | 0.70 | 0.77 | 0.79 | 0.76 |
| 66 | 5.49 | F 87% | 1.51 | 0.65 | 0.70 | 0.95 |
| 67 | 5.56 | F 82% | 0.73 | 0.93 | 0.97 | 0.88 |
| 68 | 5.60 | F 87% | 0.75 | 0.70 | 0.71 | 0.72 |
| 69 | 5.70 | F 78% | 0.63 | 0.41 | 0.51 | 0.51 |
| 70 | 5.79 | F 79% | 1.23 | 0.81 | 0.92 | 0.99 |
| 71 | 5.84 | F 82% | 1.41 | 0.83 | 1.04 | 1.09 |
| 72 | 5.96 | F 80% | 0.70 | 0.62 | 0.85 | 0.73 |
| 73 | 6.00 | F 87% | 0.62 | 0.31 | 0.37 | 0.44 |
| 74 | 6.14 | F 76% | 0.97 | 0.77 | 0.76 | 0.84 |
| 75 | 6.24 | F 82% | 0.76 | 0.45 | 0.73 | 0.65 |
| 76 | 6.32 | F 76% | 0.62 | 0.52 | 0.84 | 0.66 |
| 77 | 6.39 | F 81% | 0.98 | 0.68 | 0.72 | 0.79 |
| 78 | 6.39 | F 83% | 0.60 | 0.58 | 0.42 | 0.54 |
| 79 | 6.41 | F 85% | 0.68 | 0.59 | 0.31 | 0.52 |
| 80 | 6.54 | F 82% | 0.38 | 0.56 | 0.53 | 0.49 |
| 81 | 6.58 | F 80% | 0.62 | 0.33 | 0.66 | 0.54 |
| 82 | 6.66 | F 84% | 0.27 | 0.41 | 0.34 | 0.34 |
| 83 | 6.75 | F 82% | 0.64 | 0.47 | 0.35 | 0.48 |
| 84 | 6.79 | F 87% | 0.62 | 0.68 | 0.56 | 0.62 |
| 85 | 6.98 | F 86% | 0.33 | 0.40 | 0.23 | 0.32 |
| 86 | 7.04 | F 87% | 0.60 | 0.67 | 0.48 | 0.58 |
| 87 | 7.11 | F 88% | 0.38 | 0.35 | 0.30 | 0.34 |
| 88 | 7.19 | F 89% | 0.97 | 0.43 | 0.70 | 0.70 |
| 89 | 7.22 | F 79% | 0.83 | 0.33 | 0.38 | 0.52 |
| 90 | 7.30 | F 89% | 0.78 | 0.49 | 0.47 | 0.58 |
| 91 | 7.36 | F 82% | 0.37 | 0.35 | 0.36 | 0.36 |
| 92 | 7.43 | F 82% | 0.64 | 0.27 | 0.72 | 0.54 |
| 93 | 7.48 | F 88% | 0.89 | 0.38 | 0.06 | 0.44 |
| 94 | 7.59 | F 88% | 0.48 | 0.68 | 0.61 | 0.59 |
| 95 | 7.66 | F 77% | 0.50 | 0.35 | 0.35 | 0.40 |
| 96 | 7.75 | F 89% | 0.29 | 0.45 | 0.67 | 0.47 |
| 97 | 7.81 | F 88% | 0.56 | 0.55 | 0.56 | 0.56 |
| 98 | 7.85 | F 91% | 0.66 | 0.42 | 0.75 | 0.61 |
| 99 | 7.97 | F 89% | 0.52 | 0.56 | 0.48 | 0.52 |
| 100 | 8.09 | F 87% | 0.20 | 0.27 | 0.21 | 0.23 |
| 101 | 8.14 | F 89% | 0.42 | 0.34 | 0.22 | 0.33 |
| 102 | 8.22 | F 88% | 0.58 | 0.46 | 0.66 | 0.57 |
| 103 | 8.23 | F 90% | 0.31 | 0.39 | 0.10 | 0.27 |
| 104 | 8.35 | F 86% | 0.68 | 0.57 | 0.42 | 0.56 |
| 105 | 8.42 | F 88% | 0.57 | 0.37 | 0.50 | 0.48 |
| 106 | 8.48 | F 80% | 0.46 | 0.28 | 0.48 | 0.41 |
| 107 | 8.62 | F 85% | 0.82 | 0.37 | 0.62 | 0.60 |
| 108 | 8.67 | F 83% | 0.22 | 0.19 | 0.33 | 0.24 |
| 109 | 8.74 | F 81% | 0.72 | 0.38 | 0.48 | 0.53 |
| 110 | 8.79 | F 88% | 0.26 | 0.53 | 0.68 | 0.49 |
| 111 | 8.92 | F 90% | 0.46 | 0.45 | 0.59 | 0.50 |
| 112 | 9.04 | F 69% | 1.23 | 0.29 | 0.58 | 0.70 |
| 113 | 9.21 | F 81% | 0.93 | 0.32 | 0.80 | 0.68 |
| 114 | 9.27 | F 80% | 0.41 | 0.63 | 0.69 | 0.58 |
| 115 | 9.39 | F 83% | 0.53 | 0.47 | 0.68 | 0.56 |
| 116 | 9.50 | F 81% | 0.47 | 0.60 | 0.87 | 0.65 |
| 117 | 9.60 | F 83% | 0.88 | 0.60 | 1.08 | 0.85 |
| 118 | 9.75 | F 82% | 0.89 | 0.49 | 0.78 | 0.72 |
| 119 | 9.89 | F 83% | 0.98 | 0.34 | 0.98 | 0.77 |
| 120 | 10.08 | F 70% | 0.78 | 0.43 | 0.99 | 0.73 |
| 121 | 10.19 | F 79% | 0.76 | 0.60 | 0.43 | 0.60 |
| 122 | 10.33 | F 79% | 0.87 | 0.51 | 0.81 | 0.73 |
| 123 | 10.59 | F 68% | 0.89 | 0.61 | 0.38 | 0.63 |
| 124 | 10.88 | F 80% | 1.05 | 0.43 | 0.78 | 0.75 |
| 125 | 11.01 | F 72% | 1.00 | 0.59 | 0.56 | 0.72 |
| 126 | 11.12 | F 85% | 1.45 | 0.43 | 0.93 | 0.93 |
| 127 | 11.20 | F 94% | 1.61 | 0.38 | 0.88 | 0.96 |
| 128 | 11.66 | F 80% | 0.96 | 0.36 | 0.59 | 0.64 |
| 129 | 12.18 | F 95% | 0.69 | 0.38 | 0.51 | 0.53 |
| 130 | 12.29 | F 94% | 0.64 | 0.45 | 0.42 | 0.50 |
| 131 | 12.63 | F 91% | 0.92 | 0.41 | 0.30 | 0.54 |
| 132 | 13.13 | F 91% | 0.52 | 0.28 | 0.23 | 0.35 |
| 133 | 13.61 | F 90% | 0.37 | 0.21 | −0.14 | 0.15 |
| 134 | 13.77 | F 90% | 0.41 | 0.10 | −0.06 | 0.15 |
| 135 | 13.84 | F 89% | −0.04 | 0.14 | −0.20 | −0.03 |
| 136 | 13.90 | F 90% | 0.31 | 0.12 | 0.08 | 0.17 |
| 137 | 13.91 | F 91% | 0.56 | 0.22 | 0.02 | 0.27 |
| 138 | 14.29 | F 88% | 0.56 | 0.18 | −0.04 | 0.23 |
| 139 | 14.54 | F 90% | 0.32 | 0.07 | −0.30 | 0.03 |
| 140 | 14.63 | F 90% | 0.33 | 0.10 | −0.29 | 0.05 |
| 141 | 14.94 | F 89% | −0.13 | −0.10 | −0.29 | −0.17 |
| 142 | 15.04 | F 89% | −0.22 | −0.07 | 0.03 | −0.09 |
| 143 | 15.42 | F 87% | −0.21 | −0.03 | −0.47 | −0.24 |
| 144 | 15.46 | F 87% | −0.36 | −0.22 | −0.27 | −0.28 |
| 145 | 15.67 | F 84% | −0.06 | −0.05 | 0.05 | −0.02 |
| 146 | 15.87 | F 86% | −0.40 | −0.02 | −0.85 | −0.42 |
| 147 | 16.12 | F 87% | −0.38 | −0.29 | −0.33 | −0.33 |
| 148 | 16.19 | F 86% | 0.12 | 0.29 | 0.20 | 0.20 |
| 149 | 16.32 | F 86% | −0.35 | −0.13 | −0.52 | −0.33 |
| 150 | 16.41 | F 87% | 0.05 | 0.15 | −0.14 | 0.02 |
| 151 | 16.51 | F 86% | −0.19 | −0.04 | −0.28 | −0.17 |
| 152 | 16.87 | F 86% | −0.34 | −0.15 | −0.44 | −0.31 |
| 153 | 16.95 | F 87% | −0.33 | −0.25 | −0.37 | −0.32 |
| 154 | 17.04 | F 86% | −0.31 | −0.22 | −0.35 | −0.30 |
| 155 | 17.19 | F 87% | −0.01 | −0.08 | −0.20 | −0.10 |
| 156 | 17.83 | F 88% | −0.14 | −0.11 | −0.24 | −0.16 |
| 157 | 17.93 | F 88% | −0.12 | 0.06 | −0.30 | −0.12 |
| 158 | 18.20 | F 88% | −0.11 | −0.04 | −0.11 | −0.09 |
| 159 | 18.30 | F 89% | 0.07 | 0.14 | −0.04 | 0.06 |
| 160 | 18.35 | F 91% | 0.10 | 0.12 | 0.03 | 0.09 |
| 161 | 18.44 | F 88% | −0.10 | −0.07 | 0.00 | −0.06 |
| 162 | 18.53 | F 87% | −0.03 | 0.08 | −0.07 | −0.01 |
| 163 | 18.72 | F 89% | 0.04 | 0.06 | 0.01 | 0.04 |
| 164 | 18.84 | F 88% | 0.00 | 0.05 | −0.08 | −0.01 |
| 165 | 19.05 | F 95% | 0.24 | 0.31 | 0.16 | 0.24 |
| 166 | 19.12 | F 87% | 0.04 | 0.04 | −0.07 | 0.00 |
| 167 | 19.58 | F 86% | −0.21 | −0.02 | 0.13 | −0.03 |
| 168 | 19.71 | F 86% | −0.14 | 0.17 | 0.09 | 0.04 |

Over the whole mesh, with the branches numbered by frequency at each wave vector:

| Branch | Range (THz) | Mean γ | Its standard deviation | Heat capacity at 300 K (k) | Mostly |
| --- | --- | --- | --- | --- | --- |
| 1 | 0.26i to 0.90 | 1.87 | 1.41 | 0.964 | Sb 51% |
| 2 | 0.02 to 1.09 | 1.62 | 0.66 | 0.992 | Sb 50% |
| 3 | 0.32 to 1.20 | 1.66 | 0.67 | 0.998 | Sb 50% |
| 4 | 0.84 to 1.28 | 1.31 | 0.64 | 0.997 | Sb 48% |
| 5 | 1.04 to 1.33 | 1.70 | 0.56 | 0.997 | Sb 51% |
| 6 | 1.19 to 1.40 | 1.75 | 0.38 | 0.996 | Sb 53% |
| 7 | 1.29 to 1.48 | 1.67 | 0.35 | 0.996 | Sb 54% |
| 8 | 1.37 to 1.55 | 1.64 | 0.36 | 0.995 | Sb 53% |
| 9 | 1.48 to 1.61 | 1.54 | 0.30 | 0.995 | Sb 54% |
| 10 | 1.55 to 1.70 | 1.57 | 0.28 | 0.994 | Sb 54% |
| 11 | 1.58 to 1.77 | 1.69 | 0.28 | 0.994 | Sb 53% |
| 12 | 1.67 to 1.84 | 1.69 | 0.27 | 0.994 | Sb 54% |
| 13 | 1.72 to 1.88 | 1.71 | 0.28 | 0.993 | Sb 53% |
| 14 | 1.81 to 1.97 | 1.71 | 0.25 | 0.993 | Sb 53% |
| 15 | 1.85 to 2.01 | 1.65 | 0.20 | 0.992 | Sb 52% |
| 16 | 1.92 to 2.08 | 1.58 | 0.20 | 0.991 | Sb 53% |
| 17 | 2.00 to 2.13 | 1.57 | 0.22 | 0.991 | Sb 50% |
| 18 | 2.07 to 2.22 | 1.52 | 0.21 | 0.990 | Sb 48% |
| 19 | 2.13 to 2.25 | 1.53 | 0.21 | 0.990 | Sb 48% |
| 20 | 2.17 to 2.34 | 1.55 | 0.21 | 0.989 | F 49% |
| 21 | 2.28 to 2.41 | 1.57 | 0.18 | 0.988 | F 53% |
| 22 | 2.33 to 2.47 | 1.58 | 0.21 | 0.988 | F 52% |
| 23 | 2.41 to 2.52 | 1.54 | 0.23 | 0.987 | F 53% |
| 24 | 2.48 to 2.60 | 1.58 | 0.22 | 0.986 | F 57% |
| 25 | 2.53 to 2.64 | 1.59 | 0.16 | 0.986 | F 57% |
| 26 | 2.60 to 2.70 | 1.54 | 0.17 | 0.985 | F 56% |
| 27 | 2.63 to 2.76 | 1.57 | 0.16 | 0.984 | F 56% |
| 28 | 2.72 to 2.81 | 1.56 | 0.15 | 0.984 | F 56% |
| 29 | 2.78 to 2.88 | 1.51 | 0.17 | 0.983 | F 58% |
| 30 | 2.84 to 2.94 | 1.53 | 0.16 | 0.982 | F 57% |
| 31 | 2.90 to 3.01 | 1.49 | 0.14 | 0.982 | F 57% |
| 32 | 2.96 to 3.07 | 1.49 | 0.14 | 0.981 | F 57% |
| 33 | 3.01 to 3.12 | 1.45 | 0.15 | 0.980 | F 56% |
| 34 | 3.07 to 3.17 | 1.39 | 0.14 | 0.980 | F 55% |
| 35 | 3.12 to 3.25 | 1.34 | 0.14 | 0.979 | F 56% |
| 36 | 3.18 to 3.31 | 1.29 | 0.14 | 0.978 | F 57% |
| 37 | 3.26 to 3.38 | 1.31 | 0.15 | 0.977 | F 57% |
| 38 | 3.33 to 3.43 | 1.27 | 0.15 | 0.976 | F 60% |
| 39 | 3.39 to 3.51 | 1.25 | 0.18 | 0.975 | F 61% |
| 40 | 3.45 to 3.61 | 1.15 | 0.14 | 0.974 | F 60% |
| 41 | 3.49 to 3.67 | 1.16 | 0.11 | 0.973 | F 62% |
| 42 | 3.55 to 3.74 | 1.20 | 0.13 | 0.972 | F 62% |
| 43 | 3.58 to 3.79 | 1.15 | 0.13 | 0.971 | F 63% |
| 44 | 3.69 to 3.85 | 1.14 | 0.13 | 0.970 | F 64% |
| 45 | 3.77 to 3.91 | 1.13 | 0.14 | 0.969 | F 66% |
| 46 | 3.83 to 3.97 | 1.11 | 0.13 | 0.968 | F 68% |
| 47 | 3.90 to 4.03 | 1.09 | 0.12 | 0.967 | F 69% |
| 48 | 3.95 to 4.12 | 1.11 | 0.11 | 0.966 | F 70% |
| 49 | 4.02 to 4.19 | 1.17 | 0.13 | 0.965 | F 72% |
| 50 | 4.11 to 4.25 | 1.18 | 0.12 | 0.964 | F 72% |
| 51 | 4.16 to 4.34 | 1.17 | 0.12 | 0.962 | F 71% |
| 52 | 4.26 to 4.40 | 1.18 | 0.14 | 0.961 | F 72% |
| 53 | 4.38 to 4.48 | 1.10 | 0.16 | 0.959 | F 71% |
| 54 | 4.44 to 4.56 | 1.10 | 0.15 | 0.958 | F 74% |
| 55 | 4.49 to 4.64 | 1.06 | 0.16 | 0.957 | F 75% |
| 56 | 4.56 to 4.71 | 1.05 | 0.15 | 0.955 | F 77% |
| 57 | 4.62 to 4.78 | 0.98 | 0.14 | 0.954 | F 77% |
| 58 | 4.72 to 4.87 | 1.01 | 0.13 | 0.952 | F 79% |
| 59 | 4.81 to 4.95 | 1.00 | 0.17 | 0.951 | F 79% |
| 60 | 4.91 to 5.07 | 1.07 | 0.22 | 0.949 | F 82% |
| 61 | 4.98 to 5.14 | 0.97 | 0.19 | 0.947 | F 83% |
| 62 | 5.03 to 5.26 | 0.89 | 0.10 | 0.945 | F 85% |
| 63 | 5.16 to 5.34 | 0.79 | 0.09 | 0.943 | F 83% |
| 64 | 5.27 to 5.43 | 0.77 | 0.11 | 0.941 | F 85% |
| 65 | 5.38 to 5.53 | 0.75 | 0.12 | 0.939 | F 84% |
| 66 | 5.48 to 5.67 | 0.74 | 0.10 | 0.937 | F 84% |
| 67 | 5.57 to 5.71 | 0.73 | 0.09 | 0.935 | F 83% |
| 68 | 5.63 to 5.78 | 0.70 | 0.10 | 0.933 | F 83% |
| 69 | 5.70 to 5.85 | 0.66 | 0.13 | 0.932 | F 84% |
| 70 | 5.79 to 5.89 | 0.71 | 0.13 | 0.930 | F 83% |
| 71 | 5.85 to 5.97 | 0.70 | 0.12 | 0.929 | F 82% |
| 72 | 5.92 to 6.03 | 0.68 | 0.11 | 0.927 | F 82% |
| 73 | 6.00 to 6.14 | 0.66 | 0.09 | 0.925 | F 82% |
| 74 | 6.09 to 6.22 | 0.70 | 0.09 | 0.923 | F 80% |
| 75 | 6.17 to 6.30 | 0.68 | 0.08 | 0.921 | F 81% |
| 76 | 6.23 to 6.37 | 0.67 | 0.08 | 0.919 | F 81% |
| 77 | 6.34 to 6.45 | 0.71 | 0.10 | 0.917 | F 82% |
| 78 | 6.38 to 6.50 | 0.67 | 0.11 | 0.916 | F 82% |
| 79 | 6.45 to 6.58 | 0.66 | 0.15 | 0.914 | F 81% |
| 80 | 6.53 to 6.66 | 0.59 | 0.08 | 0.912 | F 81% |
| 81 | 6.60 to 6.73 | 0.53 | 0.08 | 0.910 | F 82% |
| 82 | 6.67 to 6.83 | 0.53 | 0.11 | 0.908 | F 82% |
| 83 | 6.74 to 6.88 | 0.56 | 0.10 | 0.906 | F 85% |
| 84 | 6.83 to 6.95 | 0.59 | 0.09 | 0.905 | F 85% |
| 85 | 6.92 to 7.06 | 0.55 | 0.09 | 0.902 | F 86% |
| 86 | 7.00 to 7.13 | 0.51 | 0.10 | 0.900 | F 87% |
| 87 | 7.08 to 7.20 | 0.45 | 0.10 | 0.898 | F 86% |
| 88 | 7.18 to 7.28 | 0.47 | 0.08 | 0.896 | F 86% |
| 89 | 7.23 to 7.33 | 0.48 | 0.09 | 0.894 | F 87% |
| 90 | 7.31 to 7.40 | 0.47 | 0.08 | 0.892 | F 87% |
| 91 | 7.36 to 7.45 | 0.46 | 0.07 | 0.891 | F 86% |
| 92 | 7.42 to 7.54 | 0.47 | 0.08 | 0.889 | F 86% |
| 93 | 7.48 to 7.61 | 0.46 | 0.07 | 0.887 | F 85% |
| 94 | 7.57 to 7.68 | 0.50 | 0.05 | 0.885 | F 84% |
| 95 | 7.65 to 7.78 | 0.49 | 0.05 | 0.882 | F 85% |
| 96 | 7.72 to 7.85 | 0.52 | 0.05 | 0.880 | F 87% |
| 97 | 7.79 to 7.94 | 0.50 | 0.07 | 0.878 | F 88% |
| 98 | 7.84 to 8.00 | 0.49 | 0.07 | 0.876 | F 88% |
| 99 | 7.94 to 8.05 | 0.48 | 0.09 | 0.874 | F 87% |
| 100 | 8.02 to 8.17 | 0.52 | 0.08 | 0.872 | F 88% |
| 101 | 8.09 to 8.24 | 0.46 | 0.09 | 0.869 | F 87% |
| 102 | 8.17 to 8.27 | 0.47 | 0.08 | 0.867 | F 86% |
| 103 | 8.26 to 8.37 | 0.43 | 0.10 | 0.865 | F 85% |
| 104 | 8.30 to 8.40 | 0.46 | 0.10 | 0.864 | F 86% |
| 105 | 8.39 to 8.51 | 0.48 | 0.08 | 0.861 | F 85% |
| 106 | 8.46 to 8.59 | 0.34 | 0.08 | 0.859 | F 82% |
| 107 | 8.56 to 8.66 | 0.36 | 0.07 | 0.856 | F 85% |
| 108 | 8.64 to 8.73 | 0.43 | 0.08 | 0.853 | F 83% |
| 109 | 8.71 to 8.81 | 0.49 | 0.06 | 0.851 | F 84% |
| 110 | 8.79 to 8.94 | 0.54 | 0.06 | 0.848 | F 83% |
| 111 | 8.90 to 9.03 | 0.56 | 0.06 | 0.845 | F 86% |
| 112 | 8.99 to 9.15 | 0.58 | 0.08 | 0.842 | F 84% |
| 113 | 9.11 to 9.26 | 0.65 | 0.05 | 0.838 | F 83% |
| 114 | 9.19 to 9.37 | 0.61 | 0.09 | 0.835 | F 84% |
| 115 | 9.33 to 9.45 | 0.60 | 0.07 | 0.831 | F 83% |
| 116 | 9.41 to 9.60 | 0.73 | 0.05 | 0.828 | F 81% |
| 117 | 9.57 to 9.81 | 0.70 | 0.05 | 0.821 | F 81% |
| 118 | 9.72 to 9.93 | 0.81 | 0.07 | 0.817 | F 82% |
| 119 | 9.91 to 10.05 | 0.68 | 0.08 | 0.812 | F 75% |
| 120 | 10.05 to 10.27 | 0.71 | 0.10 | 0.807 | F 77% |
| 121 | 10.19 to 10.36 | 0.62 | 0.06 | 0.802 | F 72% |
| 122 | 10.31 to 10.56 | 0.72 | 0.05 | 0.798 | F 76% |
| 123 | 10.49 to 10.64 | 0.68 | 0.04 | 0.792 | F 75% |
| 124 | 10.82 to 10.96 | 0.71 | 0.05 | 0.781 | F 73% |
| 125 | 10.94 to 11.10 | 0.71 | 0.06 | 0.777 | F 75% |
| 126 | 11.05 to 11.36 | 0.89 | 0.08 | 0.770 | F 88% |
| 127 | 11.20 to 11.58 | 0.84 | 0.08 | 0.764 | F 88% |
| 128 | 11.42 to 11.89 | 0.76 | 0.11 | 0.756 | F 85% |
| 129 | 12.08 to 12.53 | 0.52 | 0.05 | 0.733 | F 91% |
| 130 | 12.19 to 12.83 | 0.47 | 0.09 | 0.725 | F 93% |
| 131 | 12.57 to 13.03 | 0.42 | 0.07 | 0.715 | F 93% |
| 132 | 12.89 to 13.25 | 0.35 | 0.07 | 0.705 | F 92% |
| 133 | 13.31 to 13.70 | 0.30 | 0.07 | 0.689 | F 90% |
| 134 | 13.50 to 13.90 | 0.18 | 0.09 | 0.680 | F 89% |
| 135 | 13.73 to 14.01 | 0.08 | 0.09 | 0.674 | F 90% |
| 136 | 13.86 to 14.18 | 0.05 | 0.09 | 0.669 | F 90% |
| 137 | 13.97 to 14.34 | 0.10 | 0.11 | 0.664 | F 90% |
| 138 | 14.29 to 14.49 | 0.19 | 0.05 | 0.654 | F 90% |
| 139 | 14.46 to 14.69 | 0.17 | 0.07 | 0.648 | F 89% |
| 140 | 14.64 to 14.95 | 0.00 | 0.12 | 0.640 | F 89% |
| 141 | 14.85 to 15.08 | −0.10 | 0.08 | 0.634 | F 89% |
| 142 | 15.01 to 15.36 | −0.14 | 0.11 | 0.626 | F 88% |
| 143 | 15.29 to 15.46 | −0.30 | 0.06 | 0.618 | F 87% |
| 144 | 15.42 to 15.64 | −0.18 | 0.08 | 0.612 | F 86% |
| 145 | 15.60 to 15.82 | −0.13 | 0.09 | 0.606 | F 85% |
| 146 | 15.83 to 16.12 | −0.33 | 0.05 | 0.597 | F 86% |
| 147 | 16.10 to 16.19 | −0.02 | 0.13 | 0.590 | F 86% |
| 148 | 16.17 to 16.35 | −0.13 | 0.13 | 0.586 | F 86% |
| 149 | 16.27 to 16.44 | −0.13 | 0.14 | 0.582 | F 86% |
| 150 | 16.41 to 16.60 | −0.21 | 0.11 | 0.577 | F 86% |
| 151 | 16.52 to 16.84 | −0.24 | 0.08 | 0.571 | F 86% |
| 152 | 16.75 to 16.96 | −0.31 | 0.04 | 0.563 | F 87% |
| 153 | 16.95 to 17.14 | −0.27 | 0.02 | 0.557 | F 86% |
| 154 | 17.03 to 17.43 | −0.17 | 0.04 | 0.549 | F 86% |
| 155 | 17.20 to 17.86 | −0.14 | 0.05 | 0.537 | F 86% |
| 156 | 17.80 to 17.99 | −0.12 | 0.02 | 0.526 | F 87% |
| 157 | 17.93 to 18.18 | −0.09 | 0.04 | 0.521 | F 87% |
| 158 | 18.13 to 18.32 | −0.02 | 0.05 | 0.515 | F 88% |
| 159 | 18.28 to 18.39 | 0.05 | 0.04 | 0.511 | F 89% |
| 160 | 18.35 to 18.48 | 0.02 | 0.04 | 0.508 | F 89% |
| 161 | 18.42 to 18.59 | 0.03 | 0.06 | 0.505 | F 89% |
| 162 | 18.53 to 18.76 | 0.00 | 0.04 | 0.501 | F 88% |
| 163 | 18.67 to 18.84 | 0.05 | 0.05 | 0.496 | F 89% |
| 164 | 18.81 to 18.99 | 0.04 | 0.09 | 0.492 | F 89% |
| 165 | 18.92 to 19.18 | 0.14 | 0.07 | 0.486 | F 92% |
| 166 | 19.10 to 19.51 | 0.01 | 0.04 | 0.481 | F 87% |
| 167 | 19.51 to 19.67 | −0.03 | 0.01 | 0.468 | F 86% |
| 168 | 19.71 to 20.05 | 0.04 | 0.01 | 0.460 | F 86% |

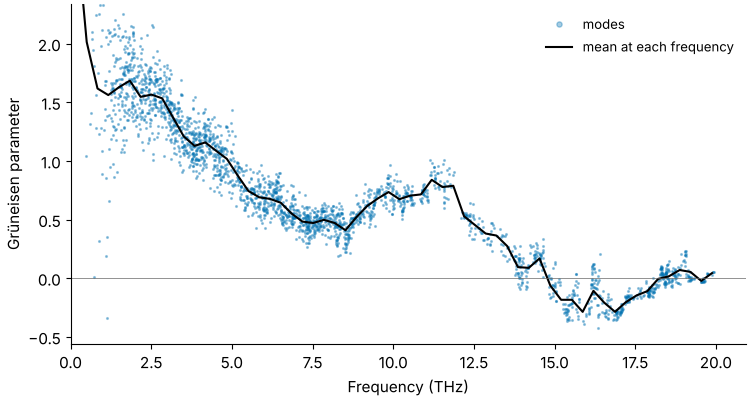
The volume Grüneisen parameters of 2,500 modes of S6 picked at random from the mesh, of which 7 lie outside the plot. A positive one softens as the crystal swells. Modes with a negative one hold 8.5% of the heat capacity at 300 K.

#### Expansion to first order

Warming at a fixed cell builds up a thermal pressure, positive in compression, whose slope with temperature is Σ c·γᵢ/V over the modes, where c is a mode's heat capacity. Letting the cell yield turns that into α = S·Σ c·γ/V. At 300 K, Cv = 2.5305 k per atom and V = 14.554 Å³ per atom, so Cv/V = 2.4006 MPa/K.

| Direction | γ, weighted by heat capacity | Thermal pressure's slope (MPa/K) | α (10⁻⁶/K) |
| --- | --- | --- | --- |
| xx | 0.769 | 1.846 | 8.53 |
| yy | 0.792 | 1.901 | 32.03 |
| zz | 0.957 | 2.296 | 37.76 |
| yz | 0.061 | 0.147 | 2.15 |
| xz | −0.008 | −0.018 | −0.20 |
| xy | 0.060 | 0.144 | 20.52 |

The first three add up to a volume coefficient of 78.3×10⁻⁶/K, and the shears are engineering strains. The tensor's principal values are 4.7, 35.5, 38.2×10⁻⁶/K. Zero-point motion alone swells the static cell by 0.85% in volume. The heat capacity at constant pressure adds T·V·α·C·α, which is 0.0527 k per atom at 300 K.

| T (K) | γ = αBV/Cv | α along a (10⁻⁶/K) | along b | along c | α volume | Volume over the static one (%) | Cp (J/(K mol of atoms)) |
| --- | --- | --- | --- | --- | --- | --- | --- |
| 30 | 1.604 | −4.41 | 3.07 | 13.72 | 18.63 | 0.873 | 2.618 |
| 40 | 1.515 | −3.85 | 5.59 | 18.03 | 27.21 | 0.896 | 4.052 |
| 50 | 1.431 | −3.05 | 7.80 | 21.60 | 34.60 | 0.927 | 5.459 |
| 75 | 1.262 | −0.74 | 11.99 | 27.90 | 48.50 | 1.032 | 8.697 |
| 100 | 1.147 | 1.45 | 14.87 | 31.75 | 57.79 | 1.166 | 11.420 |
| 125 | 1.066 | 3.28 | 16.93 | 34.10 | 64.11 | 1.319 | 13.658 |
| 150 | 1.006 | 4.71 | 18.47 | 35.53 | 68.48 | 1.485 | 15.498 |
| 200 | 0.922 | 6.66 | 20.55 | 36.93 | 73.78 | 1.842 | 18.265 |
| 250 | 0.871 | 7.81 | 21.83 | 37.47 | 76.64 | 2.218 | 20.158 |
| 300 | 0.838 | 8.52 | 22.65 | 37.69 | 78.32 | 2.606 | 21.478 |
| 350 | 0.816 | 8.98 | 23.20 | 37.79 | 79.38 | 3.001 | 22.424 |
| 400 | 0.801 | 9.29 | 23.59 | 37.83 | 80.09 | 3.399 | 23.125 |
| 450 | 0.790 | 9.51 | 23.87 | 37.85 | 80.59 | 3.801 | 23.661 |
| 500 | 0.782 | 9.67 | 24.07 | 37.85 | 80.94 | 4.205 | 24.084 |
| 600 | 0.771 | 9.88 | 24.35 | 37.85 | 81.41 | 5.017 | 24.713 |
| 700 | 0.764 | 10.01 | 24.53 | 37.85 | 81.70 | 5.833 | 25.170 |

Under 30 K the mesh is too coarse for the few modes that count. By 800 K the strain from warming has passed 1.7% in the mean or 3% in one direction, and a theory of first order gives no value.

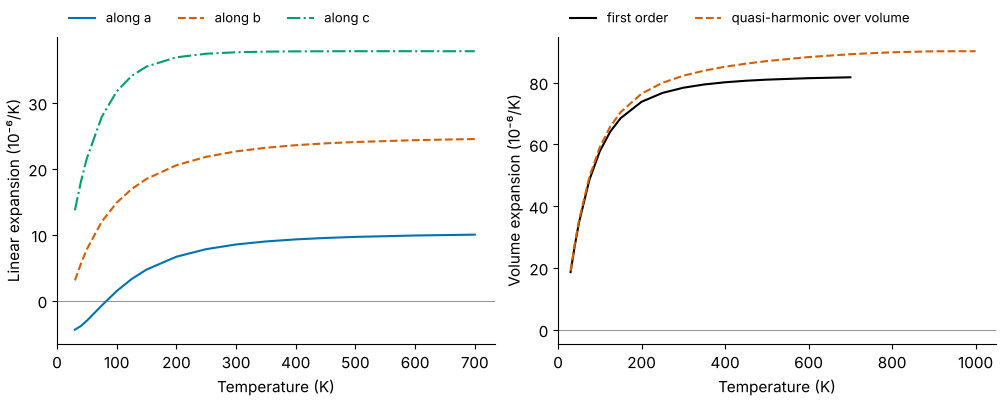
The coefficients of thermal expansion of S6, along the conventional cell's axes to first order (left) and of its volume (right). The first-order curves end before the strain from warming passes 1.7% in the mean or 3% in one direction. The quasi-harmonic curve ends where its least free energy leaves the volumes in the fit, or at 1,000 K.

#### The quasi-harmonic approximation over volume

At each of these volumes the cell's shape and the atoms were relaxed in the static potential, and the phonons were calculated again. Energies are in meV per atom, the static one being measured from the static minimum.

| Change (%) | Volume (Å³/atom) | Static energy | Static pressure (GPa) | Lowest mode (THz) | Mean (THz) | Phonons' free energy at 0 K | 300 K | 600 K | 900 K | In the fit |
| --- | --- | --- | --- | --- | --- | --- | --- | --- | --- | --- |
| −3.5 | 14.044 | 1.57 | 1.031 | 0.23i | 8.204 | 50.89 | 9.63 | −99.42 | −246.67 | yes |
| −2.0 | 14.263 | 0.49 | 0.555 | 0.26i | 8.149 | 50.55 | 8.66 | −101.27 | −249.43 | yes |
| −1.0 | 14.408 | 0.12 | 0.267 | 0.25i | 8.114 | 50.34 | 8.03 | −102.48 | −251.22 | yes |
| 0.0 | 14.554 | 0.00 | 0.000 | 0.27i | 8.081 | 50.13 | 7.41 | −103.67 | −252.99 | yes |
| 1.0 | 14.699 | 0.11 | −0.247 | 0.27i | 8.050 | 49.94 | 6.81 | −104.83 | −254.72 | yes |
| 2.0 | 14.845 | 0.44 | −0.476 | 0.26i | 8.020 | 49.75 | 6.22 | −105.97 | −256.41 | yes |
| 3.5 | 15.063 | 1.31 | −0.790 | 0.29i | 7.977 | 49.49 | 5.38 | −107.59 | −258.83 | yes |
| 5.0 | 15.282 | 2.58 | −1.073 | 0.29i | 7.936 | 49.23 | 4.54 | −109.21 | −261.25 | yes |
| 7.0 | 15.573 | 4.84 | −1.406 | 0.30i | 7.885 | 48.91 | 3.49 | −111.24 | −264.26 | yes |
| 9.5 | 15.936 | 8.45 | −1.760 | 0.31i | 7.826 | 48.55 | 2.22 | −113.69 | −267.92 | yes |

Modes that are imaginary or under 0.1 THz are left out of the sums, and take their entropy with them. So the fit uses the longest run of volumes round the static one in which a real lowest mode keeps a third of its frequency, the share that is left out changes by under 0.05%, the cell relaxed, and the results lie on smooth curves.

The static energy is fitted by a third-order Birch–Murnaghan curve, which gives the calculated pressures within 0.01 GPa, and the phonons' free energy by a parabola, which misses it at 300 K by at most 0.011 meV per atom. Their sum F is least at the equilibrium volume. There B = V·∂²F/∂V², α = (∂s/∂V)/B with s the entropy, and Cp = Cv + T·V·B·α².

| T (K) | Volume (Å³/atom) | B (GPa) | α volume (10⁻⁶/K) | The same to first order | Cp (J/(K mol of atoms)) |
| --- | --- | --- | --- | --- | --- |
| 0 | 14.6802 | 25.1 | 0.0 | 0.0 | 0.000 |
| 50 | 14.6915 | 25.0 | 35.3 | 34.6 | 5.528 |
| 75 | 14.7071 | 24.8 | 49.5 | 48.5 | 8.770 |
| 100 | 14.7270 | 24.7 | 59.1 | 57.8 | 11.492 |
| 125 | 14.7502 | 24.5 | 65.7 | 64.1 | 13.726 |
| 150 | 14.7752 | 24.3 | 70.4 | 68.5 | 15.559 |
| 200 | 14.8301 | 23.9 | 76.4 | 73.8 | 18.313 |
| 250 | 14.8883 | 23.5 | 79.9 | 76.6 | 20.196 |
| 300 | 14.9488 | 23.2 | 82.2 | 78.3 | 21.507 |
| 350 | 15.0108 | 22.8 | 83.9 | 79.4 | 22.446 |
| 400 | 15.0747 | 22.4 | 85.1 | 80.1 | 23.140 |
| 450 | 15.1390 | 22.1 | 86.1 | 80.6 | 23.670 |
| 500 | 15.2047 | 21.7 | 87.0 | 80.9 | 24.087 |
| 600 | 15.3386 | 21.1 | 88.3 | 81.4 | 24.704 |
| 700 | 15.4753 | 20.5 | 89.2 | 81.7 | 25.146 |
| 800 | 15.6143 | 19.9 | 89.8 | none | 25.484 |
| 900 | 15.7558 | 19.4 | 90.1 | none | 25.755 |
| 1000 | 15.8981 | 18.9 | 90.1 | none | 25.979 |

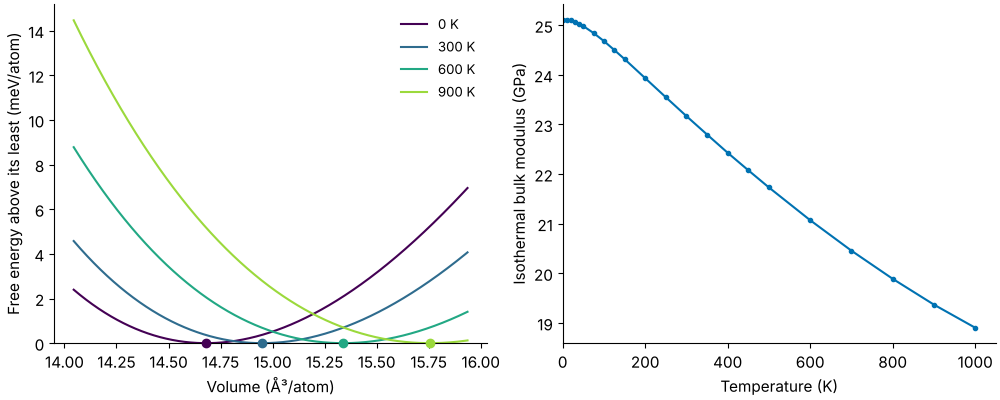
The fitted quasi-harmonic free energy of S6 against volume, each curve measured from its own lowest value, with a dot on each minimum that lies inside the range (left). The bulk modulus is the curvature at the minimum (right).

#### Error bars

The first-order calculation was repeated with a supercell of 1120 atoms, a mesh of 6×6×4 and strains of ±1.0%. Its lowest mode is 0.29i THz. At 300 K the two runs give the following.

| Run | α along a (10⁻⁶/K) | along b | along c | α volume | γ = αBV/Cv | Static B (GPa) | Cp (J/(K mol of atoms)) | Entropy (J/(K mol of atoms)) |
| --- | --- | --- | --- | --- | --- | --- | --- | --- |
| Main | 8.52 | 22.65 | 37.69 | 78.32 | 0.84 | 25.68 | 21.48 | 27.13 |
| Repeated | 9.63 | 22.71 | 37.51 | 78.70 | 0.84 | 25.73 | 21.48 | 27.14 |

The fit over volume was repeated without an outer volume.

| Fit | B (GPa) | α volume (10⁻⁶/K) |
| --- | --- | --- |
| All volumes | 23.17 | 82.22 |
| Without the smallest | 23.10 | 82.47 |
| Without the largest | 23.20 | 82.04 |

| Value | Source | Arithmetic | Change |
| --- | --- | --- | --- |
| Volume expansion, first order (10⁻⁶/K) | supercell, mesh and strain | 78.70 − 78.32 | 0.38 |
| Volume expansion, first order (10⁻⁶/K) | the two theories | 82.22 − 78.32 | 3.90 |
| Volume expansion, quasi-harmonic over volume (10⁻⁶/K) | the two theories | 78.32 − 82.22 | −3.90 |
| Volume expansion, quasi-harmonic over volume (10⁻⁶/K) | the fit's range | 82.47 − 82.22 | 0.25 |
| Grüneisen parameter, αBV/Cv | supercell, mesh and strain | 0.84 − 0.84 | 0.00 |
| Grüneisen parameter, αBV/Cv | the two theories | 3.90 × 0.0107, which is BV/Cv in 10⁶ K | 0.04 |
| Cp (J/(K mol of atoms)) | supercell, mesh and strain | 21.48 − 21.48 | 0.00 |
| Cp (J/(K mol of atoms)) | the expansion's bar | 2 × 3.92/78.32 × 0.44, which is Cp − Cv | 0.04 |
| Vibrational entropy (J/(K mol of atoms)) | supercell, mesh and strain | 27.14 − 27.13 | 0.01 |
| Static bulk modulus (GPa) | supercell, mesh and strain | 25.73 − 25.68 | 0.05 |
| Bulk modulus, quasi-harmonic over volume (GPa) | the fit's range | 23.10 − 23.17 | −0.07 |

A value's bar is the root of the sum of the squares of its changes, and at least one in the last place that is printed.

### The polymorph's values

| At 300 K | Value | Error bar | The bar covers |
| --- | --- | --- | --- |
| Volume expansion, first order (10⁻⁶/K) | 78.3 | ±3.9 | supercell, mesh and strain; the two theories |
| Volume expansion, quasi-harmonic over volume (10⁻⁶/K) | 82.2 | ±3.9 | the two theories; the fit's range |
| Grüneisen parameter, αBV/Cv | 0.84 | ±0.04 | supercell, mesh and strain; the two theories |
| Cp (J/(K mol of atoms)) | 21.48 | ±0.04 | supercell, mesh and strain; the expansion's bar |
| Vibrational entropy (J/(K mol of atoms)) | 27.13 | ±0.01 | supercell, mesh and strain |
| Static bulk modulus (GPa) | 25.7 | ±0.1 | supercell, mesh and strain |
| Bulk modulus, quasi-harmonic over volume (GPa) | 23.2 | ±0.1 | the fit's range |
| Cp (J/(g K)) | 0.524 | ±0.001 | supercell, mesh and strain; the expansion's bar |
| Debye temperature of the hot limit, from the mean square frequency (K) | 599 | not calculated | nothing |

The linear expansion of S6 at 300 K, to first order and in 10⁻⁶/K, is:

| Run | Along a | Along b | Along c | Least principal value | Middle | Greatest |
| --- | --- | --- | --- | --- | --- | --- |
| Main | 8.5 | 22.6 | 37.7 | 4.7 | 35.5 | 38.2 |
| Repeated with other settings | 9.6 | 22.7 | 37.5 | 6.0 | 34.0 | 38.6 |

As a test, six supercells were drawn from the harmonic phonons' own distribution of displacements, with zero-point motion. This is the rms force that the harmonic constants miss in them, as a share of the whole, at the first of 100, 300 and 600 K where it passes 40%. The test's supercell is smaller than the phonons', and has harmonic constants of its own. A large share need not shift an element's mean frequency much.

| T (K) | All atoms of S6 | F | Ga | Sb |
| --- | --- | --- | --- | --- |
| 600 | 43% | 43% | 44% | 43% |

No bar covers anharmonicity beyond the quasi-harmonic level or the functional's error. With the force constants interpolated between the supercell's own wave vectors, S6 has imaginary modes down to 0.29i THz, which are left out of any sum that meets them. At q = (−1/21, 2/21, 2/21) in the conventional cell's reciprocal axes, interpolation gives 0.29i THz, and a supercell that holds that wave vector gives 0.20 THz. So that mode is an artefact of the interpolation. In S6 43% of the rms force at 600 K isn't harmonic, so its values at that temperature and above are rough. No separate long-range electric term is added to the phonons, so the splitting of longitudinal from transverse optical modes is missing at Γ and rough near it. Values above room temperature assume that the phase survives.

## Thermal conductivity of the lattice of polymorph S6

The phonons here are calculated in the learned interatomic potential that was used for the structure search.

Phonons carry heat in two ways. Each mode travels as a particle until it is scattered, which gives κ = Σ c·v·v·τ/V from its heat capacity c, group velocity v and lifetime τ. Where branches lie closer together than their widths, heat also passes between them like a wave. That second part, the coherence, comes from the terms of the Green–Kubo formula that join two different branches at one wave vector, each weighted by a Lorentzian of their difference in frequency with the sum of their widths. It is negligible in simple crystals, but its share grows with temperature, and it can dominate in large or soft cells. Both need the modes' widths, and so the cubic part of the energy.

### Polymorph S6

The structure (56 atoms in the primitive cell) is at rest in the potential, and its harmonic constants come from a supercell of 2968 atoms.

#### How anharmonic it is

Six supercells were drawn at each temperature from the harmonic phonons' own distribution of displacements, with zero-point motion and without modes under 0.3 THz. The measure is the rms of the force that the harmonic constants miss, over the rms of the whole force. The test's supercell is smaller than the phonons', and has harmonic constants of its own. Perturbation theory is taken here to be rough where that passes 0.4.

| T (K) | All atoms | F | Ga | Sb |
| --- | --- | --- | --- | --- |
| 100 | 0.210 | 0.205 | 0.225 | 0.212 |
| 300 | 0.308 | 0.307 | 0.295 | 0.313 |
| 600 | 0.430 | 0.428 | 0.438 | 0.432 |

#### Third-order force constants

Each atom of the primitive cell was moved by ±0.03 Å along each axis, together with each atom within 5.11 Å of it, in a supercell of 168 atoms. That took 81,360 supercells. From the force F on a third atom, Φ = −[F(+,+) − F(+,−) − F(−,+) + F(−,−)]/(4h²), where h is the step. The constants were kept for the 43,736 ordered sets of three atoms, the first in the primitive cell, that all lie within that range of one another. They should not depend on the order of the three, and averaging over the orders changed them by 0.42%. They should also sum to zero over any one atom, since moving the whole crystal costs nothing. The cut-off breaks that rule slightly, and restoring it changed them by 0.98%.

#### Widths

A mode decays into two others, or merges with one, at a rate given by the golden rule, and its width is that rate over 2π. The sum runs over a mesh of 80 wave vectors, of which 42 are distinct, with tetrahedra for the conservation of energy. Natural isotopes add a width that doesn't depend on temperature. Widths here are full widths in THz, and a lifetime is τ = 1/(2π × width). These are the optical modes at Γ. The rule fails for a mode that is wider than its frequency, and overstates the isotopes' width in a flat branch. No separate long-range electric term is added to the phonons, so the splitting of longitudinal from transverse optical modes is missing at Γ and rough near it.

| Mode | THz | Width at 100 K | 300 K | 600 K | From isotopes | Lifetime at 300 K (ps) |
| --- | --- | --- | --- | --- | --- | --- |
| 4 | 0.86 | 0.0454 | 0.1541 | 0.3131 | 0.0000 | 1.03 |
| 5 | 1.07 | 0.0540 | 0.1772 | 0.3582 | 0.0000 | 0.898 |
| 6 | 1.32 | 0.0462 | 0.1562 | 0.3171 | 0.0000 | 1.02 |
| 7 | 1.43 | 0.0457 | 0.1557 | 0.3165 | 0.0000 | 1.02 |
| 8 | 1.45 | 0.0371 | 0.1250 | 0.2540 | 0.0000 | 1.27 |
| 9 | 1.56 | 0.0378 | 0.1288 | 0.2620 | 0.0001 | 1.24 |
| 10 | 1.64 | 0.0395 | 0.1324 | 0.2689 | 0.0001 | 1.20 |
| 11 | 1.70 | 0.0357 | 0.1212 | 0.2466 | 0.0001 | 1.31 |
| 12 | 1.77 | 0.0447 | 0.1537 | 0.3133 | 0.0001 | 1.03 |
| 13 | 1.81 | 0.0360 | 0.1239 | 0.2526 | 0.0001 | 1.28 |
| 14 | 1.90 | 0.0477 | 0.1629 | 0.3316 | 0.0001 | 0.977 |
| 15 | 1.97 | 0.0507 | 0.1694 | 0.3440 | 0.0001 | 0.939 |
| 16 | 2.02 | 0.0525 | 0.1734 | 0.3515 | 0.0001 | 0.917 |
| 17 | 2.11 | 0.0365 | 0.1256 | 0.2564 | 0.0001 | 1.27 |
| 18 | 2.15 | 0.0700 | 0.2307 | 0.4682 | 0.0001 | 0.690 |
| 19 | 2.22 | 0.0583 | 0.1938 | 0.3933 | 0.0001 | 0.821 |
| 20 | 2.29 | 0.0464 | 0.1582 | 0.3225 | 0.0000 | 1.01 |
| 21 | 2.33 | 0.0497 | 0.1710 | 0.3486 | 0.0001 | 0.930 |
| 22 | 2.39 | 0.0556 | 0.1821 | 0.3689 | 0.0001 | 0.874 |
| 23 | 2.42 | 0.0629 | 0.2089 | 0.4241 | 0.0000 | 0.762 |
| 24 | 2.50 | 0.0623 | 0.2099 | 0.4266 | 0.0000 | 0.758 |
| 25 | 2.54 | 0.0495 | 0.1657 | 0.3371 | 0.0001 | 0.960 |
| 26 | 2.64 | 0.0593 | 0.1980 | 0.4024 | 0.0001 | 0.803 |
| 27 | 2.74 | 0.0770 | 0.2583 | 0.5250 | 0.0000 | 0.616 |
| 28 | 2.76 | 0.0681 | 0.2272 | 0.4623 | 0.0002 | 0.700 |
| 29 | 2.82 | 0.0647 | 0.2156 | 0.4380 | 0.0002 | 0.737 |
| 30 | 2.91 | 0.0593 | 0.2028 | 0.4135 | 0.0000 | 0.785 |
| 31 | 2.93 | 0.0680 | 0.2260 | 0.4593 | 0.0002 | 0.704 |
| 32 | 2.98 | 0.0635 | 0.2115 | 0.4296 | 0.0001 | 0.752 |
| 33 | 3.06 | 0.0556 | 0.1902 | 0.3884 | 0.0002 | 0.836 |
| 34 | 3.15 | 0.0687 | 0.2307 | 0.4697 | 0.0000 | 0.690 |
| 35 | 3.19 | 0.0573 | 0.1929 | 0.3929 | 0.0002 | 0.824 |
| 36 | 3.22 | 0.0698 | 0.2280 | 0.4622 | 0.0001 | 0.698 |
| 37 | 3.34 | 0.0840 | 0.2779 | 0.5649 | 0.0001 | 0.572 |
| 38 | 3.42 | 0.0734 | 0.2483 | 0.5059 | 0.0000 | 0.641 |
| 39 | 3.47 | 0.0668 | 0.2252 | 0.4590 | 0.0001 | 0.706 |
| 40 | 3.56 | 0.0907 | 0.2973 | 0.6034 | 0.0001 | 0.535 |
| 41 | 3.66 | 0.0895 | 0.3009 | 0.6125 | 0.0001 | 0.529 |
| 42 | 3.68 | 0.0724 | 0.2381 | 0.4833 | 0.0001 | 0.668 |
| 43 | 3.70 | 0.0724 | 0.2378 | 0.4831 | 0.0001 | 0.669 |
| 44 | 3.73 | 0.0831 | 0.2825 | 0.5766 | 0.0002 | 0.563 |
| 45 | 3.91 | 0.0695 | 0.2392 | 0.4901 | 0.0002 | 0.665 |
| 46 | 3.95 | 0.0858 | 0.2843 | 0.5786 | 0.0002 | 0.559 |
| 47 | 4.01 | 0.0851 | 0.2853 | 0.5818 | 0.0001 | 0.558 |
| 48 | 4.06 | 0.0952 | 0.3102 | 0.6299 | 0.0001 | 0.513 |
| 49 | 4.14 | 0.1009 | 0.3285 | 0.6675 | 0.0000 | 0.484 |
| 50 | 4.21 | 0.0940 | 0.3161 | 0.6454 | 0.0001 | 0.503 |
| 51 | 4.30 | 0.0812 | 0.2713 | 0.5528 | 0.0001 | 0.586 |
| 52 | 4.33 | 0.0825 | 0.2796 | 0.5712 | 0.0001 | 0.569 |
| 53 | 4.36 | 0.0868 | 0.2874 | 0.5848 | 0.0001 | 0.554 |
| 54 | 4.41 | 0.0861 | 0.2805 | 0.5696 | 0.0002 | 0.567 |
| 55 | 4.51 | 0.0837 | 0.2805 | 0.5728 | 0.0001 | 0.567 |
| 56 | 4.61 | 0.0980 | 0.3323 | 0.6802 | 0.0001 | 0.479 |
| 57 | 4.70 | 0.0969 | 0.3239 | 0.6606 | 0.0001 | 0.491 |
| 58 | 4.74 | 0.0895 | 0.2997 | 0.6116 | 0.0000 | 0.531 |
| 59 | 4.83 | 0.0979 | 0.3317 | 0.6781 | 0.0000 | 0.480 |
| 60 | 5.03 | 0.1063 | 0.3548 | 0.7236 | 0.0001 | 0.448 |
| 61 | 5.12 | 0.1000 | 0.3332 | 0.6804 | 0.0000 | 0.478 |
| 62 | 5.18 | 0.0832 | 0.2788 | 0.5697 | 0.0000 | 0.571 |
| 63 | 5.26 | 0.0955 | 0.3148 | 0.6424 | 0.0002 | 0.505 |
| 64 | 5.36 | 0.1027 | 0.3360 | 0.6848 | 0.0000 | 0.474 |
| 65 | 5.45 | 0.1093 | 0.3627 | 0.7425 | 0.0001 | 0.439 |
| 66 | 5.49 | 0.1042 | 0.3478 | 0.7110 | 0.0000 | 0.458 |
| 67 | 5.56 | 0.1275 | 0.4222 | 0.8631 | 0.0001 | 0.377 |
| 68 | 5.60 | 0.1105 | 0.3508 | 0.7119 | 0.0000 | 0.454 |
| 69 | 5.70 | 0.0927 | 0.3129 | 0.6409 | 0.0002 | 0.508 |
| 70 | 5.79 | 0.1250 | 0.4141 | 0.8482 | 0.0001 | 0.384 |
| 71 | 5.84 | 0.1186 | 0.3809 | 0.7761 | 0.0002 | 0.418 |
| 72 | 5.96 | 0.0978 | 0.3386 | 0.7000 | 0.0002 | 0.470 |
| 73 | 6.00 | 0.0911 | 0.3100 | 0.6388 | 0.0001 | 0.513 |
| 74 | 6.14 | 0.1078 | 0.3647 | 0.7502 | 0.0007 | 0.436 |
| 75 | 6.24 | 0.1049 | 0.3437 | 0.7032 | 0.0003 | 0.463 |
| 76 | 6.32 | 0.1018 | 0.3249 | 0.6610 | 0.0005 | 0.489 |
| 77 | 6.39 | 0.1055 | 0.3462 | 0.7098 | 0.0006 | 0.459 |
| 78 | 6.39 | 0.1048 | 0.3344 | 0.6815 | 0.0002 | 0.476 |
| 79 | 6.41 | 0.1093 | 0.3482 | 0.7094 | 0.0002 | 0.457 |
| 80 | 6.54 | 0.1027 | 0.3344 | 0.6824 | 0.0004 | 0.475 |
| 81 | 6.58 | 0.1156 | 0.3748 | 0.7647 | 0.0005 | 0.424 |
| 82 | 6.66 | 0.0935 | 0.3024 | 0.6181 | 0.0002 | 0.526 |
| 83 | 6.75 | 0.1030 | 0.3435 | 0.7056 | 0.0003 | 0.463 |
| 84 | 6.79 | 0.1020 | 0.3310 | 0.6765 | 0.0001 | 0.481 |
| 85 | 6.98 | 0.0947 | 0.2933 | 0.5949 | 0.0002 | 0.542 |
| 86 | 7.04 | 0.1071 | 0.3298 | 0.6691 | 0.0001 | 0.482 |
| 87 | 7.11 | 0.0982 | 0.3101 | 0.6313 | 0.0000 | 0.513 |
| 88 | 7.19 | 0.1090 | 0.3506 | 0.7164 | 0.0000 | 0.454 |
| 89 | 7.22 | 0.0935 | 0.3018 | 0.6173 | 0.0003 | 0.527 |
| 90 | 7.30 | 0.1094 | 0.3446 | 0.7025 | 0.0000 | 0.462 |
| 91 | 7.36 | 0.1105 | 0.3414 | 0.6935 | 0.0006 | 0.465 |
| 92 | 7.43 | 0.1183 | 0.3636 | 0.7374 | 0.0000 | 0.438 |
| 93 | 7.48 | 0.0984 | 0.2972 | 0.6010 | 0.0001 | 0.535 |
| 94 | 7.59 | 0.1235 | 0.3688 | 0.7453 | 0.0001 | 0.431 |
| 95 | 7.66 | 0.1059 | 0.3314 | 0.6756 | 0.0002 | 0.480 |
| 96 | 7.75 | 0.1166 | 0.3435 | 0.6934 | 0.0000 | 0.463 |
| 97 | 7.81 | 0.1124 | 0.3459 | 0.7043 | 0.0001 | 0.460 |
| 98 | 7.85 | 0.1411 | 0.4139 | 0.8347 | 0.0001 | 0.384 |
| 99 | 7.97 | 0.1250 | 0.3665 | 0.7387 | 0.0001 | 0.434 |
| 100 | 8.09 | 0.1266 | 0.3654 | 0.7356 | 0.0001 | 0.435 |
| 101 | 8.14 | 0.1207 | 0.3759 | 0.7658 | 0.0000 | 0.423 |
| 102 | 8.22 | 0.1201 | 0.3557 | 0.7178 | 0.0001 | 0.447 |
| 103 | 8.23 | 0.1154 | 0.3494 | 0.7079 | 0.0003 | 0.455 |
| 104 | 8.35 | 0.1325 | 0.3982 | 0.8083 | 0.0005 | 0.399 |
| 105 | 8.42 | 0.1226 | 0.3609 | 0.7284 | 0.0002 | 0.441 |
| 106 | 8.48 | 0.1080 | 0.3185 | 0.6436 | 0.0002 | 0.499 |
| 107 | 8.62 | 0.1330 | 0.3817 | 0.7676 | 0.0005 | 0.416 |
| 108 | 8.67 | 0.0887 | 0.2626 | 0.5314 | 0.0009 | 0.604 |
| 109 | 8.74 | 0.1246 | 0.3792 | 0.7706 | 0.0002 | 0.420 |
| 110 | 8.79 | 0.1306 | 0.3836 | 0.7747 | 0.0003 | 0.415 |
| 111 | 8.92 | 0.1221 | 0.3481 | 0.6996 | 0.0001 | 0.457 |
| 112 | 9.04 | 0.1415 | 0.4316 | 0.8772 | 0.0002 | 0.369 |
| 113 | 9.21 | 0.1485 | 0.4366 | 0.8819 | 0.0003 | 0.364 |
| 114 | 9.27 | 0.1347 | 0.3974 | 0.8034 | 0.0002 | 0.400 |
| 115 | 9.39 | 0.1737 | 0.4950 | 0.9944 | 0.0010 | 0.321 |
| 116 | 9.50 | 0.1339 | 0.3904 | 0.7889 | 0.0003 | 0.407 |
| 117 | 9.60 | 0.1489 | 0.4265 | 0.8582 | 0.0001 | 0.373 |
| 118 | 9.75 | 0.1770 | 0.4942 | 0.9905 | 0.0007 | 0.322 |
| 119 | 9.89 | 0.1902 | 0.5299 | 1.0610 | 0.0002 | 0.300 |
| 120 | 10.08 | 0.1643 | 0.4828 | 0.9783 | 0.0004 | 0.329 |
| 121 | 10.19 | 0.2097 | 0.5873 | 1.1789 | 0.0007 | 0.271 |
| 122 | 10.33 | 0.1976 | 0.5528 | 1.1105 | 0.0033 | 0.286 |
| 123 | 10.59 | 0.1663 | 0.4549 | 0.9101 | 0.0052 | 0.346 |
| 124 | 10.88 | 0.2252 | 0.6187 | 1.2413 | 0.0020 | 0.256 |
| 125 | 11.01 | 0.2748 | 0.7446 | 1.4912 | 0.0078 | 0.212 |
| 126 | 11.12 | 0.3155 | 0.8215 | 1.6337 | 0.0002 | 0.194 |
| 127 | 11.20 | 0.2781 | 0.7285 | 1.4490 | 0.0001 | 0.218 |
| 128 | 11.66 | 0.2884 | 0.7522 | 1.4963 | 0.0006 | 0.211 |
| 129 | 12.18 | 0.2841 | 0.7870 | 1.5895 | 0.0000 | 0.202 |
| 130 | 12.29 | 0.2735 | 0.7595 | 1.5355 | 0.0001 | 0.210 |
| 131 | 12.63 | 0.3163 | 0.7866 | 1.5522 | 0.0001 | 0.202 |
| 132 | 13.13 | 0.3253 | 0.7821 | 1.5348 | 0.0001 | 0.203 |
| 133 | 13.61 | 0.2639 | 0.6570 | 1.2952 | 0.0002 | 0.242 |
| 134 | 13.77 | 0.3325 | 0.7755 | 1.5140 | 0.0003 | 0.205 |
| 135 | 13.84 | 0.3295 | 0.7451 | 1.4445 | 0.0001 | 0.214 |
| 136 | 13.90 | 0.2915 | 0.6939 | 1.3573 | 0.0004 | 0.229 |
| 137 | 13.91 | 0.2891 | 0.6870 | 1.3446 | 0.0002 | 0.232 |
| 138 | 14.29 | 0.2966 | 0.6681 | 1.2937 | 0.0001 | 0.238 |
| 139 | 14.54 | 0.2690 | 0.5974 | 1.1532 | 0.0004 | 0.266 |
| 140 | 14.63 | 0.2778 | 0.6206 | 1.1985 | 0.0001 | 0.256 |
| 141 | 14.94 | 0.2193 | 0.5090 | 0.9892 | 0.0005 | 0.312 |
| 142 | 15.04 | 0.2306 | 0.5082 | 0.9787 | 0.0001 | 0.313 |
| 143 | 15.42 | 0.2020 | 0.4699 | 0.9122 | 0.0004 | 0.338 |
| 144 | 15.46 | 0.1703 | 0.4079 | 0.7963 | 0.0000 | 0.390 |
| 145 | 15.67 | 0.2390 | 0.5299 | 1.0202 | 0.0068 | 0.297 |
| 146 | 15.87 | 0.1010 | 0.2660 | 0.5272 | 0.0006 | 0.597 |
| 147 | 16.12 | 0.1129 | 0.2706 | 0.5274 | 0.0002 | 0.588 |
| 148 | 16.19 | 0.2193 | 0.4853 | 0.9341 | 0.0002 | 0.328 |
| 149 | 16.32 | 0.0993 | 0.2444 | 0.4782 | 0.0005 | 0.650 |
| 150 | 16.41 | 0.1710 | 0.3925 | 0.7602 | 0.0002 | 0.405 |
| 151 | 16.51 | 0.1645 | 0.3701 | 0.7135 | 0.0009 | 0.429 |
| 152 | 16.87 | 0.1185 | 0.2746 | 0.5311 | 0.0003 | 0.579 |
| 153 | 16.95 | 0.1215 | 0.2963 | 0.5780 | 0.0001 | 0.537 |
| 154 | 17.04 | 0.0934 | 0.2198 | 0.4259 | 0.0008 | 0.721 |
| 155 | 17.19 | 0.1703 | 0.3794 | 0.7275 | 0.0001 | 0.419 |
| 156 | 17.83 | 0.2012 | 0.4035 | 0.7568 | 0.0001 | 0.394 |
| 157 | 17.93 | 0.1640 | 0.3362 | 0.6328 | 0.0015 | 0.471 |
| 158 | 18.20 | 0.1505 | 0.3078 | 0.5796 | 0.0007 | 0.516 |
| 159 | 18.30 | 0.2346 | 0.4239 | 0.7783 | 0.0016 | 0.374 |
| 160 | 18.35 | 0.2280 | 0.4201 | 0.7742 | 0.0006 | 0.378 |
| 161 | 18.44 | 0.1802 | 0.3681 | 0.6930 | 0.0006 | 0.432 |
| 162 | 18.53 | 0.1884 | 0.3666 | 0.6828 | 0.0005 | 0.434 |
| 163 | 18.72 | 0.2304 | 0.4222 | 0.7765 | 0.0002 | 0.377 |
| 164 | 18.84 | 0.1944 | 0.3560 | 0.6544 | 0.0001 | 0.447 |
| 165 | 19.05 | 0.3232 | 0.5588 | 1.0141 | 0.0002 | 0.285 |
| 166 | 19.12 | 0.1654 | 0.3045 | 0.5598 | 0.0001 | 0.522 |
| 167 | 19.58 | 0.1330 | 0.2629 | 0.4898 | 0.0043 | 0.596 |
| 168 | 19.71 | 0.0889 | 0.1726 | 0.3201 | 0.0000 | 0.922 |

Over the whole mesh at 300 K, with the branches numbered by frequency and the means weighted by heat capacity:

| Branch | Mean THz | Heat capacity (kJ/(m³ K)) | Mean speed (km/s) | Mean width (THz) | Particle conductivity (mW/(m K)) |
| --- | --- | --- | --- | --- | --- |
| 1 | 0.63 | 16.3 | 1.422 | 0.0837 | 62.5 |
| 2 | 0.85 | 16.7 | 1.210 | 0.0755 | 36.9 |
| 3 | 0.99 | 16.7 | 0.940 | 0.1022 | 22.1 |
| 4 | 1.11 | 16.9 | 0.627 | 0.1164 | 3.8 |
| 5 | 1.22 | 16.9 | 0.561 | 0.1183 | 3.4 |
| 6 | 1.32 | 16.9 | 0.489 | 0.1179 | 2.5 |
| 7 | 1.40 | 16.9 | 0.426 | 0.1206 | 1.7 |
| 8 | 1.48 | 16.9 | 0.456 | 0.1212 | 2.1 |
| 9 | 1.55 | 16.9 | 0.406 | 0.1172 | 1.6 |
| 10 | 1.62 | 16.8 | 0.383 | 0.1273 | 1.3 |
| 11 | 1.68 | 16.8 | 0.402 | 0.1338 | 1.4 |
| 12 | 1.75 | 16.8 | 0.426 | 0.1314 | 1.5 |
| 13 | 1.81 | 16.8 | 0.415 | 0.1331 | 1.5 |
| 14 | 1.87 | 16.8 | 0.395 | 0.1421 | 1.3 |
| 15 | 1.94 | 16.8 | 0.355 | 0.1496 | 0.9 |
| 16 | 2.00 | 16.8 | 0.384 | 0.1510 | 1.1 |
| 17 | 2.07 | 16.8 | 0.358 | 0.1616 | 0.9 |
| 18 | 2.13 | 16.8 | 0.369 | 0.1682 | 0.9 |
| 19 | 2.19 | 16.8 | 0.379 | 0.1725 | 0.9 |
| 20 | 2.26 | 16.8 | 0.383 | 0.1712 | 0.9 |
| 21 | 2.34 | 16.7 | 0.335 | 0.1807 | 0.7 |
| 22 | 2.41 | 16.7 | 0.343 | 0.1910 | 0.7 |
| 23 | 2.47 | 16.7 | 0.342 | 0.1957 | 0.6 |
| 24 | 2.54 | 16.7 | 0.303 | 0.1977 | 0.5 |
| 25 | 2.60 | 16.7 | 0.297 | 0.2014 | 0.5 |
| 26 | 2.66 | 16.7 | 0.292 | 0.2071 | 0.4 |
| 27 | 2.71 | 16.7 | 0.275 | 0.2093 | 0.4 |
| 28 | 2.77 | 16.7 | 0.262 | 0.2178 | 0.4 |
| 29 | 2.83 | 16.7 | 0.277 | 0.2190 | 0.4 |
| 30 | 2.88 | 16.6 | 0.266 | 0.2240 | 0.4 |
| 31 | 2.94 | 16.6 | 0.287 | 0.2262 | 0.4 |
| 32 | 3.01 | 16.6 | 0.290 | 0.2301 | 0.4 |
| 33 | 3.07 | 16.6 | 0.257 | 0.2209 | 0.4 |
| 34 | 3.12 | 16.6 | 0.301 | 0.2226 | 0.4 |
| 35 | 3.18 | 16.6 | 0.298 | 0.2170 | 0.5 |
| 36 | 3.25 | 16.6 | 0.267 | 0.2281 | 0.4 |
| 37 | 3.32 | 16.5 | 0.311 | 0.2375 | 0.5 |
| 38 | 3.38 | 16.5 | 0.315 | 0.2402 | 0.4 |
| 39 | 3.45 | 16.5 | 0.326 | 0.2502 | 0.5 |
| 40 | 3.52 | 16.5 | 0.383 | 0.2536 | 0.6 |
| 41 | 3.59 | 16.5 | 0.366 | 0.2598 | 0.6 |
| 42 | 3.66 | 16.5 | 0.405 | 0.2651 | 0.6 |
| 43 | 3.72 | 16.4 | 0.383 | 0.2680 | 0.6 |
| 44 | 3.78 | 16.4 | 0.324 | 0.2766 | 0.4 |
| 45 | 3.84 | 16.4 | 0.306 | 0.2744 | 0.3 |
| 46 | 3.91 | 16.4 | 0.334 | 0.2749 | 0.4 |
| 47 | 3.96 | 16.4 | 0.339 | 0.2746 | 0.4 |
| 48 | 4.03 | 16.4 | 0.298 | 0.2736 | 0.3 |
| 49 | 4.10 | 16.3 | 0.353 | 0.2834 | 0.5 |
| 50 | 4.18 | 16.3 | 0.312 | 0.2836 | 0.4 |
| 51 | 4.27 | 16.3 | 0.310 | 0.2828 | 0.4 |
| 52 | 4.34 | 16.3 | 0.301 | 0.2879 | 0.3 |
| 53 | 4.43 | 16.2 | 0.225 | 0.2850 | 0.2 |
| 54 | 4.50 | 16.2 | 0.285 | 0.2929 | 0.3 |
| 55 | 4.56 | 16.2 | 0.309 | 0.2922 | 0.4 |
| 56 | 4.64 | 16.2 | 0.302 | 0.3073 | 0.3 |
| 57 | 4.71 | 16.2 | 0.322 | 0.3021 | 0.4 |
| 58 | 4.80 | 16.1 | 0.304 | 0.3095 | 0.3 |
| 59 | 4.88 | 16.1 | 0.309 | 0.3093 | 0.3 |
| 60 | 4.98 | 16.1 | 0.296 | 0.3193 | 0.3 |
| 61 | 5.06 | 16.0 | 0.320 | 0.3210 | 0.3 |
| 62 | 5.17 | 16.0 | 0.365 | 0.3429 | 0.4 |
| 63 | 5.26 | 16.0 | 0.318 | 0.3434 | 0.3 |
| 64 | 5.34 | 15.9 | 0.332 | 0.3542 | 0.4 |
| 65 | 5.45 | 15.9 | 0.353 | 0.3632 | 0.4 |
| 66 | 5.55 | 15.9 | 0.344 | 0.3703 | 0.4 |
| 67 | 5.63 | 15.8 | 0.271 | 0.3699 | 0.2 |
| 68 | 5.71 | 15.8 | 0.251 | 0.3566 | 0.2 |
| 69 | 5.78 | 15.8 | 0.302 | 0.3502 | 0.3 |
| 70 | 5.84 | 15.8 | 0.232 | 0.3560 | 0.2 |
| 71 | 5.92 | 15.7 | 0.271 | 0.3571 | 0.2 |
| 72 | 5.98 | 15.7 | 0.316 | 0.3470 | 0.3 |
| 73 | 6.06 | 15.7 | 0.298 | 0.3259 | 0.3 |
| 74 | 6.15 | 15.6 | 0.320 | 0.3502 | 0.3 |
| 75 | 6.23 | 15.6 | 0.300 | 0.3381 | 0.3 |
| 76 | 6.31 | 15.6 | 0.298 | 0.3244 | 0.3 |
| 77 | 6.39 | 15.5 | 0.238 | 0.3326 | 0.2 |
| 78 | 6.45 | 15.5 | 0.255 | 0.3418 | 0.2 |
| 79 | 6.52 | 15.5 | 0.298 | 0.3247 | 0.3 |
| 80 | 6.60 | 15.5 | 0.289 | 0.3437 | 0.3 |
| 81 | 6.67 | 15.4 | 0.263 | 0.3386 | 0.2 |
| 82 | 6.75 | 15.4 | 0.290 | 0.3428 | 0.2 |
| 83 | 6.82 | 15.4 | 0.265 | 0.3321 | 0.2 |
| 84 | 6.89 | 15.3 | 0.271 | 0.3293 | 0.2 |
| 85 | 6.98 | 15.3 | 0.272 | 0.3198 | 0.2 |
| 86 | 7.06 | 15.2 | 0.271 | 0.3199 | 0.2 |
| 87 | 7.15 | 15.2 | 0.243 | 0.3261 | 0.2 |
| 88 | 7.23 | 15.2 | 0.245 | 0.3266 | 0.2 |
| 89 | 7.29 | 15.1 | 0.221 | 0.3414 | 0.1 |
| 90 | 7.35 | 15.1 | 0.195 | 0.3333 | 0.1 |
| 91 | 7.40 | 15.1 | 0.225 | 0.3329 | 0.2 |
| 92 | 7.47 | 15.1 | 0.241 | 0.3340 | 0.2 |
| 93 | 7.54 | 15.0 | 0.255 | 0.3393 | 0.2 |
| 94 | 7.62 | 15.0 | 0.277 | 0.3537 | 0.2 |
| 95 | 7.71 | 14.9 | 0.271 | 0.3457 | 0.2 |
| 96 | 7.79 | 14.9 | 0.246 | 0.3473 | 0.2 |
| 97 | 7.86 | 14.9 | 0.254 | 0.3442 | 0.2 |
| 98 | 7.92 | 14.8 | 0.275 | 0.3613 | 0.2 |
| 99 | 7.99 | 14.8 | 0.262 | 0.3634 | 0.2 |
| 100 | 8.09 | 14.8 | 0.294 | 0.3828 | 0.2 |
| 101 | 8.16 | 14.7 | 0.283 | 0.3883 | 0.2 |
| 102 | 8.23 | 14.7 | 0.238 | 0.3911 | 0.1 |
| 103 | 8.30 | 14.7 | 0.243 | 0.3789 | 0.1 |
| 104 | 8.35 | 14.6 | 0.239 | 0.3770 | 0.2 |
| 105 | 8.44 | 14.6 | 0.204 | 0.3802 | 0.1 |
| 106 | 8.52 | 14.5 | 0.217 | 0.3300 | 0.1 |
| 107 | 8.61 | 14.5 | 0.204 | 0.3377 | 0.1 |
| 108 | 8.69 | 14.5 | 0.187 | 0.3315 | 0.1 |
| 109 | 8.77 | 14.4 | 0.182 | 0.3545 | 0.1 |
| 110 | 8.85 | 14.4 | 0.261 | 0.3711 | 0.2 |
| 111 | 8.95 | 14.3 | 0.291 | 0.3768 | 0.2 |
| 112 | 9.07 | 14.3 | 0.333 | 0.3999 | 0.3 |
| 113 | 9.18 | 14.2 | 0.333 | 0.4107 | 0.3 |
| 114 | 9.28 | 14.1 | 0.318 | 0.4165 | 0.2 |
| 115 | 9.39 | 14.1 | 0.262 | 0.4504 | 0.2 |
| 116 | 9.51 | 14.0 | 0.357 | 0.4311 | 0.3 |
| 117 | 9.71 | 13.9 | 0.408 | 0.4486 | 0.4 |
| 118 | 9.85 | 13.8 | 0.338 | 0.4981 | 0.2 |
| 119 | 10.00 | 13.7 | 0.250 | 0.4834 | 0.1 |
| 120 | 10.15 | 13.7 | 0.346 | 0.5095 | 0.2 |
| 121 | 10.28 | 13.6 | 0.271 | 0.5255 | 0.1 |
| 122 | 10.40 | 13.5 | 0.336 | 0.5472 | 0.2 |
| 123 | 10.57 | 13.4 | 0.242 | 0.5383 | 0.1 |
| 124 | 10.89 | 13.2 | 0.217 | 0.6292 | 0.1 |
| 125 | 11.01 | 13.2 | 0.300 | 0.6383 | 0.1 |
| 126 | 11.21 | 13.0 | 0.532 | 0.8167 | 0.3 |
| 127 | 11.37 | 12.9 | 0.592 | 0.7799 | 0.4 |
| 128 | 11.61 | 12.8 | 0.695 | 0.8218 | 0.5 |
| 129 | 12.25 | 12.4 | 0.654 | 0.7921 | 0.5 |
| 130 | 12.47 | 12.3 | 1.185 | 0.8020 | 1.4 |
| 131 | 12.74 | 12.1 | 0.753 | 0.7603 | 0.7 |
| 132 | 13.02 | 11.9 | 0.649 | 0.7630 | 0.5 |
| 133 | 13.47 | 11.7 | 0.673 | 0.7210 | 0.5 |
| 134 | 13.70 | 11.5 | 0.596 | 0.6813 | 0.4 |
| 135 | 13.87 | 11.4 | 0.497 | 0.7068 | 0.3 |
| 136 | 14.01 | 11.3 | 0.601 | 0.7123 | 0.4 |
| 137 | 14.14 | 11.2 | 0.716 | 0.7083 | 0.6 |
| 138 | 14.40 | 11.1 | 0.413 | 0.6910 | 0.2 |
| 139 | 14.58 | 11.0 | 0.577 | 0.6532 | 0.4 |
| 140 | 14.79 | 10.8 | 0.678 | 0.5922 | 0.6 |
| 141 | 14.96 | 10.7 | 0.464 | 0.5281 | 0.4 |
| 142 | 15.16 | 10.6 | 0.578 | 0.4900 | 0.6 |
| 143 | 15.38 | 10.5 | 0.334 | 0.4296 | 0.2 |
| 144 | 15.55 | 10.4 | 0.382 | 0.4592 | 0.2 |
| 145 | 15.70 | 10.3 | 0.377 | 0.4490 | 0.2 |
| 146 | 15.96 | 10.1 | 0.457 | 0.3205 | 0.5 |
| 147 | 16.15 | 10.0 | 0.160 | 0.4194 | 0.0 |
| 148 | 16.25 | 9.9 | 0.290 | 0.3572 | 0.2 |
| 149 | 16.35 | 9.9 | 0.267 | 0.3639 | 0.1 |
| 150 | 16.50 | 9.8 | 0.345 | 0.3391 | 0.3 |
| 151 | 16.65 | 9.7 | 0.546 | 0.3044 | 0.7 |
| 152 | 16.88 | 9.5 | 0.375 | 0.2694 | 0.3 |
| 153 | 17.05 | 9.4 | 0.287 | 0.2973 | 0.2 |
| 154 | 17.26 | 9.3 | 0.558 | 0.3541 | 0.7 |
| 155 | 17.60 | 9.1 | 0.854 | 0.4328 | 1.1 |
| 156 | 17.91 | 8.9 | 0.319 | 0.3486 | 0.2 |
| 157 | 18.05 | 8.8 | 0.595 | 0.3311 | 0.8 |
| 158 | 18.22 | 8.7 | 0.301 | 0.3835 | 0.1 |
| 159 | 18.32 | 8.7 | 0.261 | 0.4358 | 0.1 |
| 160 | 18.42 | 8.6 | 0.235 | 0.3990 | 0.1 |
| 161 | 18.51 | 8.5 | 0.339 | 0.4289 | 0.2 |
| 162 | 18.63 | 8.5 | 0.347 | 0.3614 | 0.2 |
| 163 | 18.76 | 8.4 | 0.366 | 0.4049 | 0.2 |
| 164 | 18.89 | 8.3 | 0.353 | 0.3640 | 0.2 |
| 165 | 19.04 | 8.2 | 0.365 | 0.4860 | 0.2 |
| 166 | 19.20 | 8.1 | 0.534 | 0.3663 | 0.6 |
| 167 | 19.58 | 7.9 | 0.280 | 0.2563 | 0.2 |
| 168 | 19.82 | 7.8 | 0.603 | 0.1944 | 1.1 |

The heat capacity comes to 2.40 MJ/(m³ K), and the last column to 0.198 W/(m K). The mean mode moves at 0.36 km/s and has a width of 0.34 THz, against a mean spacing between branches of 20.05/168 = 0.12 THz. Weighted by the particle conductivity, the median speed is 1.77 km/s, the median lifetime 2.7 ps and the median mean free path 5.1 nm.

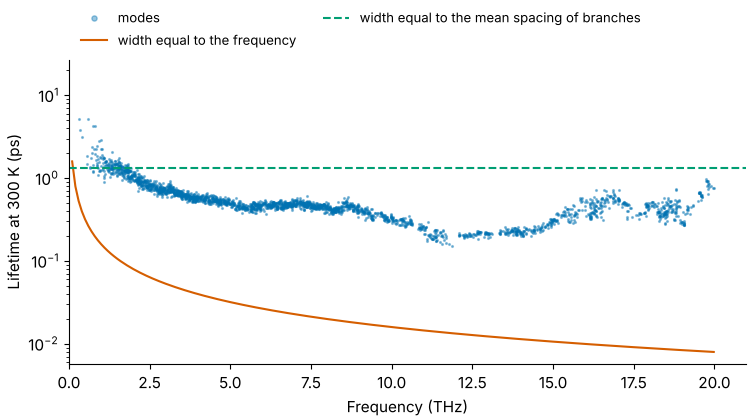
The lifetimes at 300 K of 2,500 modes of S6, picked at random from the mesh's distinct wave vectors. Modes below the dashed line overlap their neighbours, as do some above it where branches crowd. Below the solid line a mode would hardly oscillate, and none of those drawn lies there.

#### The conductivity

Conductivities are in W/(m K). x, y and z are the Cartesian axes in which the conventional cell's unit vectors are a = (1.000, 0.000, 0.000), b = (−0.343, 0.939, 0.000), c = (−0.039, −0.024, 0.999).

| T (K) | xx | yy | zz | yz | xz | xy | Mean as particles | Mean between branches | Mean in total | Width ÷ frequency, capped at 100%, mean by heat capacity |
| --- | --- | --- | --- | --- | --- | --- | --- | --- | --- | --- |
| 50 | 1.732 | 1.143 | 1.167 | 0.097 | 0.225 | 0.227 | 1.245 | 0.102 | 1.347 | 1.0% |
| 100 | 1.039 | 0.705 | 0.809 | 0.050 | 0.084 | 0.111 | 0.562 | 0.289 | 0.851 | 2.1% |
| 150 | 0.938 | 0.648 | 0.802 | 0.041 | 0.043 | 0.087 | 0.375 | 0.421 | 0.796 | 3.1% |
| 200 | 0.918 | 0.646 | 0.832 | 0.037 | 0.022 | 0.078 | 0.286 | 0.513 | 0.799 | 4.0% |
| 300 | 0.917 | 0.663 | 0.882 | 0.034 | 0.002 | 0.069 | 0.198 | 0.623 | 0.821 | 5.9% |
| 400 | 0.920 | 0.675 | 0.909 | 0.032 | −0.007 | 0.064 | 0.151 | 0.683 | 0.835 | 7.7% |
| 500 | 0.922 | 0.683 | 0.924 | 0.030 | −0.011 | 0.060 | 0.123 | 0.720 | 0.843 | 9.5% |
| 600 | 0.923 | 0.689 | 0.933 | 0.029 | −0.013 | 0.057 | 0.103 | 0.745 | 0.848 | 11.4% |
| 750 | 0.925 | 0.695 | 0.940 | 0.029 | −0.014 | 0.053 | 0.083 | 0.770 | 0.853 | 14.1% |
| 900 | 0.926 | 0.700 | 0.944 | 0.028 | −0.014 | 0.050 | 0.069 | 0.787 | 0.857 | 16.9% |

At 300 K the principal values are 0.641, 0.884 and 0.936, and the terms between branches give 76% of the mean. From 300 to 600 K the mean goes as T to the power 0.05, where particles with a classical heat capacity would give −1. The value at 50 K hangs on few modes, and is the least sure.

With the heat capacity C, the mean conductivity gives the diffusivity κ/C, which sets how fast a change of temperature spreads, and the effusivity √(κC), which sets how much heat a surface takes up.

| T (K) | κ (W/(m K)) | C (MJ/(m³ K)) | Diffusivity (mm²/s) | Effusivity (W √s/(m² K)) |
| --- | --- | --- | --- | --- |
| 100 | 0.851 | 1.29 | 0.658 | 1050 |
| 300 | 0.821 | 2.40 | 0.342 | 1400 |
| 600 | 0.848 | 2.71 | 0.313 | 1520 |

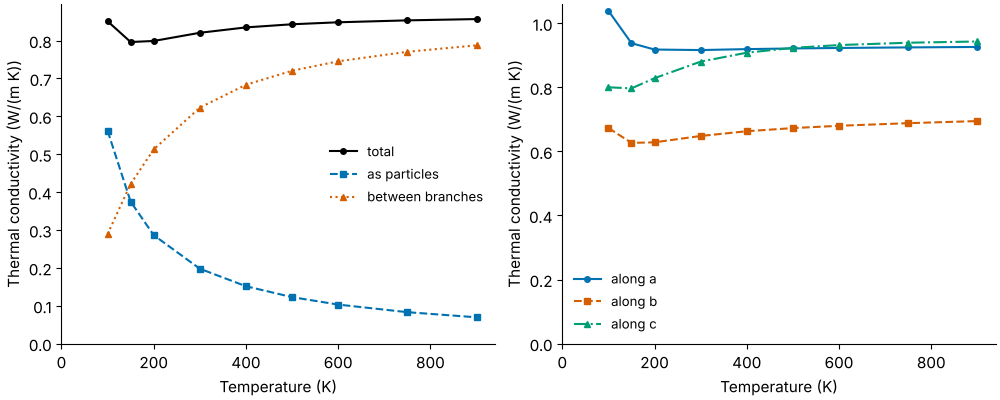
The lattice's thermal conductivity of S6, from the first run (on a mesh, with Lorentzian lines), as the mean over directions with its two parts (left), and in total along the conventional cell's axes (right).

#### Which phonons carry it

| Frequency (THz) | Particle conductivity at 300 K (mW/(m K)) |
| --- | --- |
| 0.00 to 1.00 | 117.7 |
| 1.00 to 2.00 | 27.1 |
| 2.00 to 3.00 | 9.9 |
| 3.00 to 4.00 | 7.4 |
| 4.00 to 5.00 | 4.3 |
| 5.00 to 6.00 | 3.5 |
| 6.00 to 6.99 | 3.3 |
| 6.99 to 7.99 | 2.5 |
| 7.99 to 8.99 | 2.0 |
| 8.99 to 9.99 | 1.9 |
| 9.99 to 10.99 | 0.8 |
| 10.99 to 11.99 | 1.2 |
| 11.99 to 12.99 | 2.6 |
| 12.99 to 13.99 | 1.7 |
| 13.99 to 14.99 | 2.3 |
| 14.99 to 15.99 | 1.6 |
| 15.99 to 16.99 | 1.9 |
| 16.99 to 17.99 | 2.2 |
| 17.99 to 18.99 | 1.9 |
| 18.99 to 19.98 | 2.1 |

| Mean free path up to (nm) | Share of the particle conductivity |
| --- | --- |
| 0.12 | 2.3% |
| 0.24 | 12.2% |
| 0.48 | 24.4% |
| 0.96 | 33.9% |
| 1.9 | 42.3% |
| 3.9 | 47.3% |
| 7.7 | 58.8% |
| 15 | 80.9% |

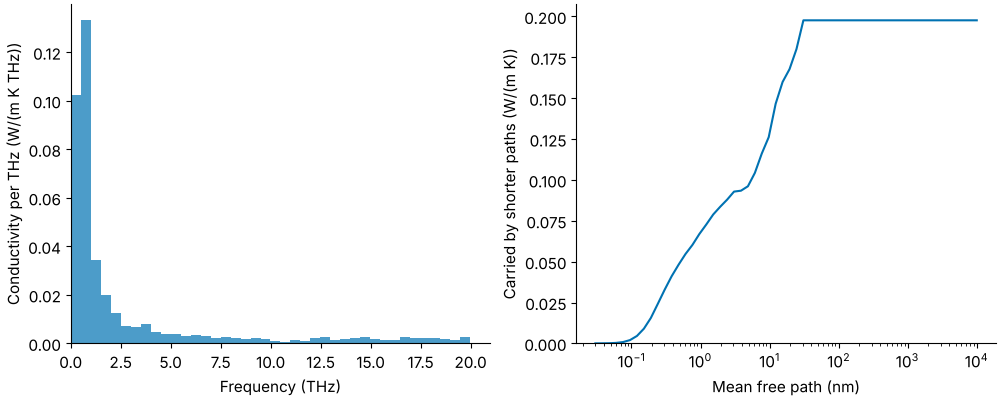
Which phonons of S6 carry the particle part of the conductivity at 300 K, by frequency (left) and accumulated over mean free path (right). Half of it comes from under 0.8 THz, and half from paths shorter than 5.1 nm.

Walls a distance L apart add a rate of about v/L to each mode. This is the mean conductivity with them, taking the terms between branches as unchanged, beside that of an isotopically pure crystal.

| T (K) | Large crystal | L = 10 nm | L = 30 nm | L = 100 nm | L = 1,000 nm | No isotopes |
| --- | --- | --- | --- | --- | --- | --- |
| 100 | 0.851 | 0.528 | 0.631 | 0.738 | 0.835 | 0.851 |
| 300 | 0.821 | 0.756 | 0.786 | 0.807 | 0.819 | 0.821 |
| 600 | 0.848 | 0.826 | 0.838 | 0.845 | 0.848 | 0.848 |

#### Convergence

At 300 K, as means over directions in W/(m K):

| Run | Wave vectors | Range of the constants (Å) | As particles | Between branches | Total |
| --- | --- | --- | --- | --- | --- |
| Main | 80 | 5.11 | 0.198 | 0.623 | 0.821 |
| Coarser mesh | 27 | 5.11 | 0.154 | 0.612 | 0.767 |
| Coarser mesh and shorter range | 27 | 4.19 | 0.149 | 0.614 | 0.763 |

The runs' differences give an error bar on the mean at 300 K. Where the finer mesh gives more, what a mesh misses is taken to go as its spacing.

| Source | Arithmetic | Change (W/(m K)) |
| --- | --- | --- |
| Mesh, carried on to an endless one | (0.821 − 0.767)/(∛(80/27) − 1) | 0.124 |
| Range of the constants | 0.763 − 0.767 | −0.004 |

The root of the sum of their squares is 0.124 W/(m K).

A finite mesh misses the longest sound waves, and relaxation times treat collisions that keep the crystal momentum as if they resisted the flow. Both tend to make the value too low, and leaving out four-phonon scattering and defects makes it too high.

### The polymorph's values

At 300 K the mean is 0.82 ± 0.12 W/(m K). That bar is the mean's alone, and covers the mesh and the range of the third-order constants, but those constants weren't tested against DFT for S6. It doesn't cover the harmonic supercell's size, four-phonon scattering, the shift of frequencies with temperature or defects, which may matter more.

At 300 K S6 conducts 0.917, 0.648 and 0.880 W/(m K) along its conventional axes a, b and c. Half of its particle part comes from mean free paths under 5.1 nm, and grains of 30 nm would bring the mean down to 0.786 W/(m K).

With the force constants interpolated between the supercell's own wave vectors, S6 has imaginary modes down to 0.29i THz, which are left out of any sum that meets them. At q = (−1/21, 2/21, 2/21) in the conventional cell's reciprocal axes, interpolation gives 0.29i THz, and a supercell that holds that wave vector gives 0.20 THz. So that mode is an artefact of the interpolation. In S6 43% of the rms force at 600 K isn't harmonic, so its values at that temperature and above are rough. No separate long-range electric term is added to the phonons, so the splitting of longitudinal from transverse optical modes is missing at Γ and rough near it. The values are for a perfect crystal, and assume that the phase survives at each temperature.

The terms between branches here have Lorentzian lines, which overstate the pairs of modes that lie far apart in frequency. A rough test took the modes as damped oscillators instead, with 16 wave vectors, a small supercell and the widths found before. At 300 K it lowers the mean conductivity of S6 by 6%, or 7% in the worst direction. So the values with Lorentzians are probably too high by about that much, which their bars don't cover.

Further known sources of error: the Lorentzian lines, which overstate the terms between branches.

## Inelastic neutron scattering of polymorph S6

The phonons here are calculated in the learned interatomic potential that was used for the structure search.

A neutron that creates a phonon loses that phonon's energy, so the scattering at each momentum transfer Q maps the spectrum. For one mode of angular frequency ω and eigenvector e, the strength is |Σ b·exp(−Q·U·Q/2)·(Q·e)/√m|²·(n + 1)·ħ/(2ω). Σ runs over the primitive cell's N atoms, b is the natural element's coherent scattering length in pymatgen's table, U the atom's mean square displacement, m its mass and n the mode's occupation. The dynamical matrix is taken at Q with the atoms' positions in its phases, so e already holds the phase factor through which the atoms interfere. S(Q, E) is the sum of the strengths in an energy bin, averaged over the directions of Q, and divided by N and by the bin's width. Modes under 0.1 THz are left out.

### Polymorph S6

The phonons are the learned potential's, from a supercell of 2968 atoms. In each of 40 shells of Q, 0.25 1/Å thick, 100 vectors were drawn at random. The table gives S(Q, E) in thousandths of fm² per meV and atom, averaged over ranges of Q in 1/Å. Empty rows are skipped. Below the optical modes the scattering comes from few of the vectors, and is the least sure. Warming fills the low modes, but its thermal factor also weakens every one-phonon line, so the warm spectrum can lie under the cold one at high energies.

| Energy (meV) | 20 K, Q 0 to 2 | 20 K, Q 2 to 4 | 20 K, Q 4 to 6 | 20 K, Q 6 to 8 | 20 K, Q 8 to 10 | 300 K, Q 2 to 10 |
| --- | --- | --- | --- | --- | --- | --- |
| 0.0 to 2.2 | 1.6 | 16.3 | 50.0 | 67.9 | 82.4 | 271.5 |
| 2.2 to 4.3 | 3.6 | 38.4 | 104.1 | 184.8 | 226.5 | 412.6 |
| 4.3 to 6.5 | 4.7 | 50.8 | 128.0 | 242.1 | 301.1 | 368.8 |
| 6.5 to 8.6 | 4.5 | 48.2 | 119.0 | 224.6 | 289.2 | 275.9 |
| 8.6 to 10.8 | 4.0 | 43.6 | 107.6 | 185.9 | 246.7 | 188.5 |
| 10.8 to 12.9 | 3.8 | 43.9 | 109.9 | 189.9 | 253.5 | 161.8 |
| 12.9 to 15.1 | 2.8 | 33.0 | 82.1 | 139.1 | 186.3 | 108.0 |
| 15.1 to 17.2 | 2.7 | 32.3 | 79.3 | 136.2 | 184.6 | 95.0 |
| 17.2 to 19.4 | 2.2 | 26.7 | 64.1 | 110.5 | 144.5 | 68.8 |
| 19.4 to 21.6 | 1.8 | 21.9 | 51.8 | 91.4 | 119.5 | 52.0 |
| 21.6 to 23.7 | 1.8 | 20.5 | 50.0 | 85.9 | 113.6 | 46.5 |
| 23.7 to 25.9 | 2.2 | 21.1 | 54.2 | 93.5 | 125.2 | 49.3 |
| 25.9 to 28.0 | 2.3 | 20.0 | 47.1 | 83.5 | 119.3 | 43.3 |
| 28.0 to 30.2 | 2.8 | 17.8 | 44.7 | 77.5 | 105.8 | 36.2 |
| 30.2 to 32.3 | 2.8 | 18.2 | 43.6 | 75.8 | 108.7 | 34.8 |
| 32.3 to 34.5 | 3.3 | 16.8 | 40.1 | 71.4 | 99.5 | 32.1 |
| 34.5 to 36.6 | 2.9 | 13.3 | 32.7 | 59.0 | 82.1 | 25.8 |
| 36.6 to 38.8 | 2.1 | 9.6 | 23.6 | 43.4 | 61.2 | 18.9 |
| 38.8 to 41.0 | 1.5 | 5.9 | 16.1 | 29.6 | 43.0 | 13.0 |
| 41.0 to 43.1 | 1.3 | 6.4 | 16.6 | 29.2 | 42.3 | 13.8 |
| 43.1 to 45.3 | 0.7 | 3.4 | 8.9 | 17.4 | 23.6 | 7.7 |
| 45.3 to 47.4 | 0.8 | 5.1 | 13.2 | 23.2 | 33.3 | 10.9 |
| 47.4 to 49.6 | 0.3 | 1.8 | 4.5 | 8.6 | 10.8 | 3.8 |
| 49.6 to 51.7 | 0.2 | 2.6 | 6.5 | 11.3 | 15.9 | 5.4 |
| 51.7 to 53.9 | 0.3 | 3.0 | 8.1 | 13.1 | 19.8 | 6.4 |
| 53.9 to 56.0 | 0.2 | 1.9 | 4.7 | 7.9 | 12.9 | 3.9 |
| 56.0 to 58.2 | 0.8 | 4.5 | 11.7 | 19.2 | 30.4 | 9.2 |
| 58.2 to 60.4 | 0.6 | 3.5 | 9.4 | 16.2 | 23.3 | 7.3 |
| 60.4 to 62.5 | 0.5 | 3.4 | 10.0 | 15.1 | 24.3 | 7.2 |
| 62.5 to 64.7 | 0.6 | 3.3 | 8.9 | 14.8 | 23.0 | 6.5 |
| 64.7 to 66.8 | 0.5 | 2.9 | 7.4 | 12.7 | 20.2 | 5.5 |
| 66.8 to 69.0 | 0.8 | 4.8 | 12.7 | 20.3 | 32.1 | 8.8 |
| 69.0 to 71.1 | 0.4 | 3.0 | 7.2 | 11.3 | 18.4 | 4.7 |
| 71.1 to 73.3 | 0.4 | 1.7 | 4.5 | 6.9 | 11.7 | 2.9 |
| 73.3 to 75.4 | 0.7 | 3.0 | 7.5 | 13.0 | 20.9 | 5.4 |
| 75.4 to 77.6 | 1.4 | 4.9 | 12.4 | 21.5 | 33.8 | 9.0 |
| 77.6 to 79.7 | 1.0 | 3.1 | 8.7 | 14.7 | 23.1 | 6.2 |
| 79.7 to 81.9 | 0.3 | 1.5 | 3.8 | 6.2 | 9.8 | 2.0 |
| 81.9 to 84.1 | 0.1 | 0.5 | 1.3 | 2.1 | 2.8 | 0.7 |

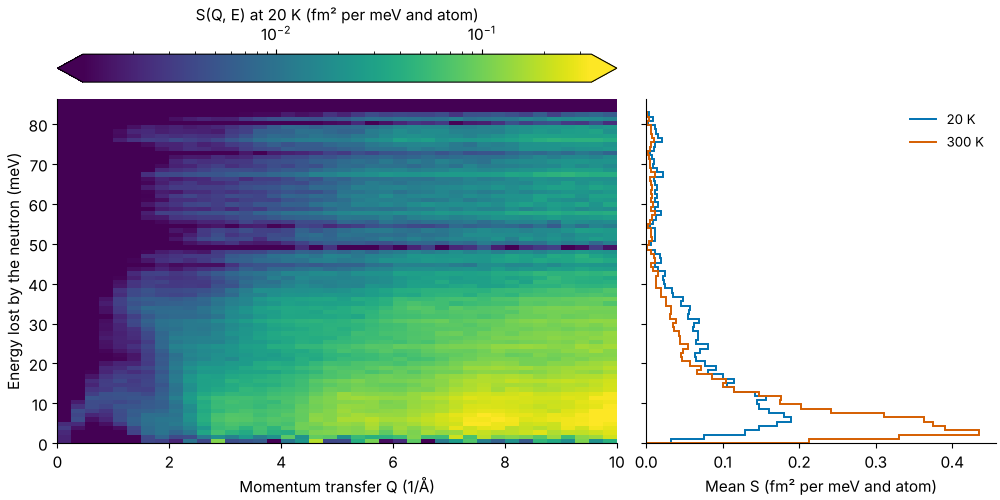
The coherent one-phonon scattering by a powder of S6 at 20 K (left, on a logarithmic scale), and its mean over Q from 2 to 10 1/Å at two temperatures (right). The speckle comes from sampling 100 vectors in each shell of Q.

These are the peaks of the mean spectrum at 20 K. A peak is a bin, 1.08 meV wide, that stands over three combined standard errors above the dip between it and any higher one. The search starts after the first bin that lies wholly above 0.1 THz, and at most the ten highest are listed.

| Energy (meV) | THz | S (fm² per meV and atom) | Standard error of S over ten batches of directions |
| --- | --- | --- | --- |
| 5.9 | 1.43 | 0.1897 | ±0.0018 |
| 11.3 | 2.74 | 0.1567 | ±0.0015 |
| 15.6 | 3.78 | 0.1153 | ±0.0012 |
| 18.9 | 4.56 | 0.0918 | ±0.0010 |
| 24.2 | 5.86 | 0.0813 | ±0.0009 |
| 30.7 | 7.43 | 0.0689 | ±0.0006 |
| 33.9 | 8.21 | 0.0575 | ±0.0004 |
| 42.6 | 10.29 | 0.0251 | ±0.0001 |
| 67.4 | 16.29 | 0.0214 | ±0.0003 |
| 76.0 | 18.37 | 0.0211 | ±0.0002 |

### Limits

As a test, six supercells were drawn from the harmonic phonons' own distribution of displacements, with zero-point motion. This is the rms force that the harmonic constants miss in them, as a share of the whole, at the first of 100, 300 and 600 K where it passes 40%. The test's supercell is smaller than the phonons', and has harmonic constants of its own. A large share need not shift an element's mean frequency much.

| T (K) | All atoms of S6 | F | Ga | Sb |
| --- | --- | --- | --- | --- |
| 600 | 43% | 43% | 44% | 43% |

The bars cover the sampling alone. Incoherent scattering, absorption, scattering by several phonons and the modes' widths are left out, as is which Q and E an instrument can reach. With the force constants interpolated between the supercell's own wave vectors, S6 has imaginary modes down to 0.29i THz, which are left out of any sum that meets them. At q = (−1/21, 2/21, 2/21) in the conventional cell's reciprocal axes, interpolation gives 0.29i THz, and a supercell that holds that wave vector gives 0.20 THz. So that mode is an artefact of the interpolation. In S6 43% of the rms force at 600 K isn't harmonic, so its values at that temperature and above are rough. No separate long-range electric term is added to the phonons, so the splitting of longitudinal from transverse optical modes is missing at Γ and rough near it.

## Powder patterns and thermal motion of polymorph S6

DFT here is VASP in r²SCAN+rVV10.

The phonons here are calculated in the learned interatomic potential that was used for the structure search.

A powder pattern is how a laboratory would recognise the phase. The lines' places follow from the cell by Bragg's law, λ = 2d sin θ, and their strengths from the structure factor F = Σ f·exp(−2π² g·U·g)·exp(2πi g·r), summed over the atoms. Here g is the reciprocal vector of length 1/d, r an atom's place, U its tensor of mean square displacements, and f its scattering strength. For X-rays f starts at the atomic number and falls with sin θ/λ, and for neutrons it's a fixed length, which doesn't grow with the atomic number. Both come from standard tables for neutral, natural atoms. The wavelength is set to λ = 1.5406 Å (copper Kα₁) throughout.

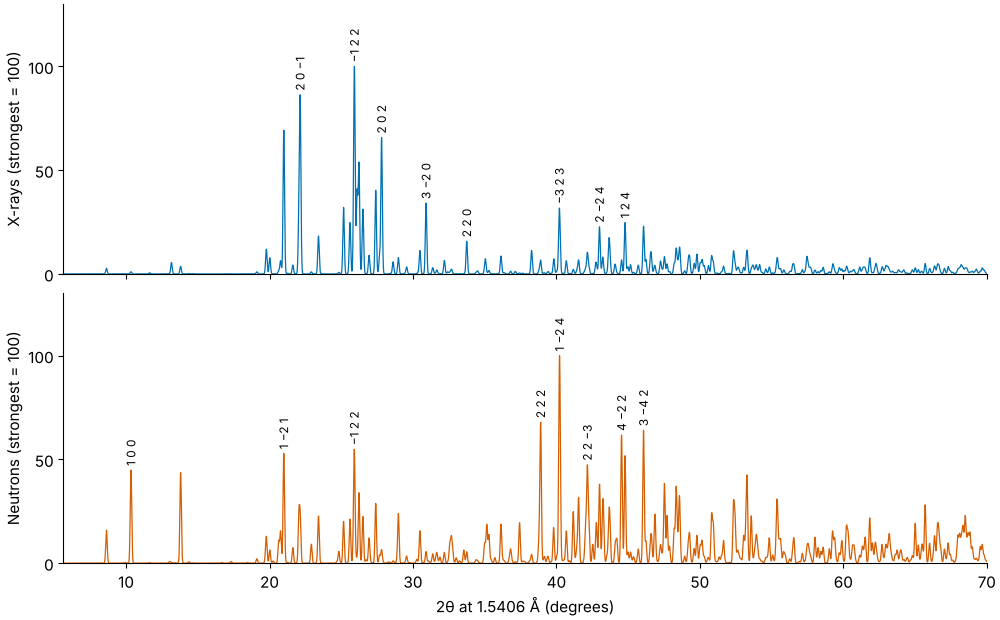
The calculated powder pattern of S6, for X-rays (top) and neutrons (bottom). Lines are given a full width of 0.12°, and some strong peaks are labelled, in the conventional cell of S6, by the reflection that adds the most at their top.

### Polymorph S6

DFT's static cell, in P1, has a = 9.075, b = 9.361 and c = 10.131 Å, with α = 90.6°, β = 92.3° and γ = 110.5°. The thermal strain comes from the learned potential's phonons in twelve strained cells. To first order it is the elastic compliance times Σ E·γ/V, where E is a mode's energy with its zero-point part, γ its Grüneisen tensor and V the volume. At 300 K that gives 0.37%, 0.83% and 1.13% along a, b and c. The cell then has a = 9.109, b = 9.439 and c = 10.245 Å, with α = 90.6°, β = 92.4° and γ = 110.1°, which is 2.6% larger in volume. The fractional coordinates are left as DFT's.

#### Thermal motion

An atom of mass m has U = Σ E·e·e*/(m·ω²), averaged over the mesh's wave vectors and summed over the branches, where E is a mode's energy with its zero-point part and e the atom's part of its eigenvector. These come from the learned potential's harmonic phonons, on a mesh of 8×6×6. A finite mesh misses a little of the longest waves' motion. At 300 K the distinct sites have the following, in Å², with B = 8π²U for the mean.

| Element and Wyckoff letter | x | y | z | Least U | Middle | Greatest | Mean U | B |
| --- | --- | --- | --- | --- | --- | --- | --- | --- |
| F a | 0.5362 | 0.0134 | 0.8889 | 0.0141 | 0.0174 | 0.0347 | 0.0220 | 1.74 |
| F a | 0.9983 | 0.0313 | 0.2129 | 0.0163 | 0.0252 | 0.0296 | 0.0237 | 1.87 |
| F a | 0.2160 | 0.9629 | 0.3577 | 0.0106 | 0.0247 | 0.0318 | 0.0224 | 1.77 |
| F a | 0.0122 | 0.7886 | 0.0865 | 0.0152 | 0.0209 | 0.0313 | 0.0225 | 1.78 |
| F a | 0.3177 | 0.7995 | 0.7602 | 0.0111 | 0.0199 | 0.0353 | 0.0221 | 1.75 |
| F a | 0.5632 | 0.8509 | 0.0763 | 0.0129 | 0.0212 | 0.0335 | 0.0225 | 1.78 |
| F a | 0.7942 | 0.2594 | 0.8873 | 0.0149 | 0.0236 | 0.0294 | 0.0226 | 1.79 |
| F a | 0.2574 | 0.7465 | 0.5081 | 0.0119 | 0.0199 | 0.0350 | 0.0223 | 1.76 |
| F a | 0.7490 | 0.7237 | 0.5721 | 0.0162 | 0.0304 | 0.0632 | 0.0366 | 2.89 |
| F a | 0.5657 | 0.8896 | 0.5321 | 0.0103 | 0.0242 | 0.0287 | 0.0211 | 1.66 |
| F a | 0.7906 | 0.9856 | 0.7194 | 0.0137 | 0.0232 | 0.0599 | 0.0323 | 2.55 |
| F a | 0.7155 | 0.1670 | 0.1430 | 0.0093 | 0.0288 | 0.0325 | 0.0235 | 1.86 |
| F a | 0.2479 | 0.0332 | 0.8863 | 0.0159 | 0.0328 | 0.0434 | 0.0307 | 2.43 |
| F a | 0.0360 | 0.1715 | 0.8687 | 0.0097 | 0.0218 | 0.0433 | 0.0249 | 1.97 |
| F a | 0.4004 | 0.0736 | 0.1207 | 0.0102 | 0.0238 | 0.0322 | 0.0221 | 1.74 |
| F a | 0.4002 | 0.0597 | 0.5844 | 0.0115 | 0.0251 | 0.0299 | 0.0221 | 1.75 |
| F a | 0.9872 | 0.2697 | 0.6237 | 0.0154 | 0.0230 | 0.0269 | 0.0218 | 1.72 |
| F a | 0.9672 | 0.0237 | 0.4698 | 0.0117 | 0.0246 | 0.0309 | 0.0224 | 1.77 |
| F a | 0.4106 | 0.8062 | 0.2961 | 0.0092 | 0.0148 | 0.0250 | 0.0164 | 1.29 |
| F a | 0.7346 | 0.3761 | 0.3137 | 0.0106 | 0.0184 | 0.0399 | 0.0230 | 1.81 |
| F a | 0.5440 | 0.0988 | 0.3589 | 0.0114 | 0.0161 | 0.0238 | 0.0171 | 1.35 |
| F a | 0.5205 | 0.5505 | 0.8965 | 0.0150 | 0.0211 | 0.0480 | 0.0280 | 2.21 |
| F a | 0.0038 | 0.5368 | 0.2066 | 0.0154 | 0.0285 | 0.0337 | 0.0258 | 2.04 |
| F a | 0.2254 | 0.4737 | 0.3554 | 0.0117 | 0.0228 | 0.0290 | 0.0212 | 1.67 |
| F a | 0.0058 | 0.2837 | 0.0893 | 0.0142 | 0.0203 | 0.0332 | 0.0225 | 1.78 |
| F a | 0.5139 | 0.2793 | 0.7964 | 0.0186 | 0.0294 | 0.0427 | 0.0302 | 2.39 |
| F a | 0.5692 | 0.3656 | 0.0817 | 0.0131 | 0.0232 | 0.0280 | 0.0214 | 1.69 |
| F a | 0.7977 | 0.7692 | 0.8889 | 0.0155 | 0.0231 | 0.0359 | 0.0248 | 1.96 |
| F a | 0.2395 | 0.2614 | 0.5080 | 0.0104 | 0.0177 | 0.0340 | 0.0207 | 1.64 |
| F a | 0.2680 | 0.3438 | 0.7526 | 0.0114 | 0.0188 | 0.0385 | 0.0229 | 1.81 |
| F a | 0.5576 | 0.3721 | 0.5377 | 0.0124 | 0.0230 | 0.0299 | 0.0218 | 1.72 |
| F a | 0.7920 | 0.4756 | 0.7194 | 0.0158 | 0.0229 | 0.0581 | 0.0323 | 2.55 |
| F a | 0.7225 | 0.6708 | 0.1428 | 0.0100 | 0.0263 | 0.0296 | 0.0219 | 1.73 |
| F a | 0.2229 | 0.5370 | 0.9167 | 0.0179 | 0.0280 | 0.0707 | 0.0389 | 3.07 |
| F a | 0.0410 | 0.6915 | 0.8577 | 0.0106 | 0.0232 | 0.0436 | 0.0258 | 2.04 |
| F a | 0.3948 | 0.5629 | 0.1308 | 0.0099 | 0.0207 | 0.0330 | 0.0212 | 1.68 |
| F a | 0.4136 | 0.5666 | 0.5822 | 0.0109 | 0.0235 | 0.0292 | 0.0212 | 1.68 |
| F a | 0.0469 | 0.8034 | 0.6257 | 0.0150 | 0.0334 | 0.0413 | 0.0299 | 2.36 |
| F a | 0.9734 | 0.5225 | 0.4660 | 0.0116 | 0.0242 | 0.0413 | 0.0257 | 2.03 |
| F a | 0.4076 | 0.3021 | 0.2996 | 0.0088 | 0.0149 | 0.0222 | 0.0153 | 1.21 |
| F a | 0.7281 | 0.8787 | 0.3096 | 0.0106 | 0.0160 | 0.0299 | 0.0188 | 1.49 |
| F a | 0.5500 | 0.5933 | 0.3564 | 0.0110 | 0.0157 | 0.0230 | 0.0166 | 1.31 |
| Ga a | 0.3923 | 0.9321 | 0.4417 | 0.0093 | 0.0108 | 0.0117 | 0.0106 | 0.84 |
| Ga a | 0.5592 | 0.2358 | 0.2176 | 0.0087 | 0.0108 | 0.0120 | 0.0105 | 0.83 |
| Ga a | 0.3989 | 0.4329 | 0.4431 | 0.0094 | 0.0104 | 0.0138 | 0.0112 | 0.88 |
| Ga a | 0.5561 | 0.7282 | 0.2177 | 0.0092 | 0.0108 | 0.0117 | 0.0106 | 0.84 |
| Sb a | 0.1234 | 0.6422 | 0.6713 | 0.0100 | 0.0127 | 0.0164 | 0.0130 | 1.03 |
| Sb a | 0.9745 | 0.3737 | 0.3278 | 0.0119 | 0.0140 | 0.0153 | 0.0138 | 1.09 |
| Sb a | 0.3415 | 0.8995 | 0.9739 | 0.0101 | 0.0148 | 0.0161 | 0.0136 | 1.08 |
| Sb a | 0.6578 | 0.2644 | 0.6712 | 0.0134 | 0.0135 | 0.0205 | 0.0158 | 1.25 |
| Sb a | 0.8470 | 0.1081 | 0.9944 | 0.0093 | 0.0124 | 0.0147 | 0.0121 | 0.96 |
| Sb a | 0.1149 | 0.1465 | 0.6719 | 0.0100 | 0.0128 | 0.0143 | 0.0124 | 0.98 |
| Sb a | 0.9593 | 0.8680 | 0.3368 | 0.0118 | 0.0123 | 0.0174 | 0.0138 | 1.09 |
| Sb a | 0.3373 | 0.4033 | 0.9695 | 0.0110 | 0.0135 | 0.0217 | 0.0154 | 1.22 |
| Sb a | 0.6218 | 0.7816 | 0.6909 | 0.0105 | 0.0135 | 0.0312 | 0.0184 | 1.45 |
| Sb a | 0.8536 | 0.6172 | 0.9904 | 0.0102 | 0.0135 | 0.0158 | 0.0132 | 1.04 |

| T (K) | Mean U of F | Mean U of Ga | Mean U of Sb |
| --- | --- | --- | --- |
| 0 | 0.0049 | 0.0016 | 0.0017 |
| 100 | 0.0094 | 0.0040 | 0.0050 |
| 200 | 0.0164 | 0.0073 | 0.0095 |
| 300 | 0.0238 | 0.0107 | 0.0142 |
| 400 | 0.0314 | 0.0142 | 0.0188 |
| 600 | 0.0467 | 0.0212 | 0.0281 |
| 900 | 0.0697 | 0.0316 | 0.0422 |

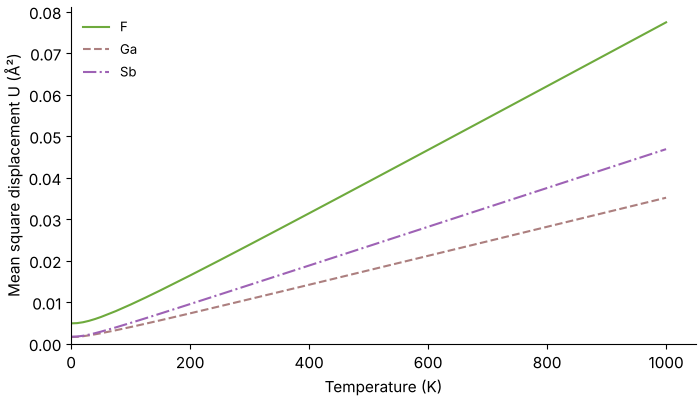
The harmonic mean square displacement along one direction in S6, averaged over directions and over each element's atoms. What remains at 0 K is zero-point motion.

#### The strongest X-ray line, worked through

For −1 2 2, d = 3.4344 Å, so 2θ = 25.92° and sin θ/λ = 0.1456 per Å. Each element's sum is over its atoms in the calculated cell of 56, and holds their phases and thermal factors.

| Element | f (electrons) | Sum, real part | Imaginary part |
| --- | --- | --- | --- |
| F | 7.63 | −1.599 | −4.826 |
| Ga | 26.94 | −2.269 | 3.211 |
| Sb | 44.34 | −6.841 | 4.973 |

Adding f times each sum gives |F| = 463.5 electrons. The line's strength is |F|² times the number of equivalent reflections, 2, times the Lorentz and polarisation factor (1 + cos²2θ)/(sin²θ·cos θ) = 36.9. Neutrons have the same form without the factor 1 + cos²2θ.

#### Lines

From 2θ = 3.1° to 70°, 398 distinct reflections reach 1% of the strongest for X-rays or for neutrons. These are the 150 strongest. Reflections that overlap are listed apart.

| h k l | d (Å) | 2θ (°) | Equivalents | X-ray F (electrons) | X-ray strength (strongest = 100) | Neutron F (fm) | Neutron strength (strongest = 100) |
| --- | --- | --- | --- | --- | --- | --- | --- |
| 0 0 1 | 10.2332 | 8.63 | 2 | 27.3 | 3.3 | 15.1 | 24.2 |
| 1 0 0 | 8.5462 | 10.34 | 2 | 20.5 | 1.3 | 30.4 | 68.4 |
| 1 0 1 | 6.4106 | 13.80 | 2 | 51.0 | 4.4 | 39.8 | 66.5 |
| 1 0 −2 | 4.4854 | 19.78 | 2 | 132.1 | 14.3 | 29.8 | 18.3 |
| 0 2 0 | 4.4316 | 20.02 | 2 | 108.9 | 9.5 | 21.9 | 9.7 |
| 1 0 2 | 4.3004 | 20.64 | 2 | 46.2 | 1.6 | 28.8 | 15.8 |
| 2 0 0 | 4.2731 | 20.77 | 2 | 100.1 | 7.4 | 35.0 | 23.0 |
| 1 −2 1 | 4.2278 | 21.00 | 2 | 337.2 | 82.3 | 65.0 | 77.7 |
| 0 2 −1 | 4.1060 | 21.63 | 2 | 87.1 | 5.2 | 25.6 | 11.4 |
| 0 2 1 | 4.0283 | 22.05 | 2 | 215.8 | 30.4 | 44.8 | 33.5 |
| 2 0 −1 | 4.0118 | 22.14 | 2 | 388.7 | 97.9 | 43.2 | 31.0 |
| 2 0 1 | 3.8778 | 22.92 | 2 | 45.3 | 1.2 | 29.9 | 13.9 |
| 2 −2 0 | 3.7965 | 23.41 | 2 | 195.9 | 22.1 | 48.2 | 34.6 |
| −2 2 1 | 3.5828 | 24.83 | 2 | 43.4 | 1.0 | 25.4 | 8.6 |
| 2 −2 1 | 3.5364 | 25.16 | 2 | 280.0 | 38.9 | 48.7 | 30.7 |
| 1 2 0 | 3.4760 | 25.61 | 2 | 250.6 | 30.0 | 50.8 | 32.3 |
| 1 −2 2 | 3.4395 | 25.88 | 2 | 239.1 | 26.7 | 51.8 | 32.9 |
| −1 2 2 | 3.4344 | 25.92 | 2 | 463.5 | 100.0 | 68.0 | 56.6 |
| 0 0 3 | 3.4111 | 26.10 | 2 | 320.0 | 47.0 | 16.3 | 3.2 |
| 0 2 −2 | 3.3941 | 26.24 | 2 | 374.3 | 63.6 | 65.7 | 51.6 |
| 2 0 −2 | 3.3596 | 26.51 | 2 | 291.7 | 37.8 | 54.0 | 34.2 |
| 0 2 2 | 3.3072 | 26.94 | 2 | 159.3 | 10.9 | 40.3 | 18.5 |
| 1 2 1 | 3.2520 | 27.40 | 2 | 343.6 | 48.8 | 63.0 | 43.7 |
| 1 0 −3 | 3.2214 | 27.67 | 2 | 149.7 | 9.1 | 23.1 | 5.8 |
| 2 0 2 | 3.2053 | 27.81 | 2 | 444.6 | 79.3 | 29.8 | 9.5 |
| −2 2 2 | 3.0784 | 28.98 | 2 | 160.9 | 9.5 | 60.4 | 36.1 |
| 1 2 −2 | 2.9302 | 30.48 | 2 | 203.6 | 13.7 | 51.3 | 23.7 |
| 3 −2 0 | 2.8905 | 30.91 | 2 | 359.4 | 41.3 | 31.2 | 8.6 |
| −1 2 3 | 2.7463 | 32.58 | 2 | 52.6 | 0.8 | 37.5 | 11.2 |
| 0 2 −3 | 2.7379 | 32.68 | 2 | 97.3 | 2.7 | 47.1 | 17.5 |
| 0 2 3 | 2.6695 | 33.54 | 2 | 7.6 | 0.0 | 34.7 | 9.1 |
| 2 2 0 | 2.6538 | 33.75 | 2 | 267.4 | 18.9 | 33.4 | 8.3 |
| −2 2 3 | 2.5629 | 34.98 | 2 | 47.4 | 0.5 | 36.0 | 9.0 |
| −3 2 2 | 2.5512 | 35.15 | 2 | 43.2 | 0.5 | 62.3 | 26.8 |
| 3 0 −2 | 2.5411 | 35.29 | 2 | 69.5 | 1.2 | 52.9 | 19.2 |
| 1 2 −3 | 2.4848 | 36.12 | 2 | 106.5 | 2.6 | 38.5 | 9.7 |
| 3 −2 2 | 2.4835 | 36.14 | 2 | 101.6 | 2.4 | 48.6 | 15.5 |
| 2 2 −2 | 2.4007 | 37.43 | 2 | 53.2 | 0.6 | 69.5 | 29.7 |
| 1 −4 0 | 2.3501 | 38.27 | 2 | 260.7 | 13.7 | 32.8 | 6.4 |
| 2 −4 0 | 2.3197 | 38.79 | 2 | 100.3 | 2.0 | 53.0 | 16.2 |
| 2 2 2 | 2.3133 | 38.90 | 2 | 191.7 | 7.1 | 132.0 | 100.0 |
| 2 −4 1 | 2.2631 | 39.80 | 2 | 123.6 | 2.8 | 61.9 | 21.1 |
| 2 0 −4 | 2.2427 | 40.18 | 2 | 264.7 | 12.6 | 54.6 | 16.2 |
| 1 −2 4 | 2.2417 | 40.20 | 2 | 230.0 | 9.5 | 107.4 | 62.4 |
| 0 2 −4 | 2.2412 | 40.21 | 2 | 82.8 | 1.2 | 45.7 | 11.3 |
| −3 2 3 | 2.2402 | 40.22 | 2 | 268.9 | 13.0 | 59.1 | 18.9 |
| −1 2 4 | 2.2389 | 40.25 | 2 | 163.1 | 4.8 | 105.5 | 60.0 |
| 0 4 0 | 2.2158 | 40.69 | 2 | 131.1 | 3.0 | 48.7 | 12.6 |
| −4 2 1 | 2.2156 | 40.69 | 2 | 163.7 | 4.7 | 45.6 | 11.0 |
| 0 2 4 | 2.1909 | 41.17 | 2 | 117.7 | 2.4 | 82.2 | 35.0 |
| 0 4 −1 | 2.1774 | 41.44 | 2 | 115.8 | 2.3 | 44.0 | 9.9 |
| 3 −2 3 | 2.1719 | 41.55 | 2 | 218.7 | 8.0 | 96.4 | 47.4 |
| 1 −4 2 | 2.1476 | 42.04 | 2 | 116.8 | 2.2 | 69.6 | 24.2 |
| 2 2 −3 | 2.1422 | 42.15 | 2 | 188.3 | 5.7 | 85.8 | 36.6 |
| −2 2 4 | 2.1415 | 42.16 | 2 | 179.0 | 5.2 | 73.3 | 26.7 |
| 4 0 0 | 2.1365 | 42.27 | 2 | 149.1 | 3.6 | 68.8 | 23.4 |
| −1 4 2 | 2.1238 | 42.53 | 2 | 41.9 | 0.3 | 53.1 | 13.8 |
| 4 0 −1 | 2.1117 | 42.79 | 2 | 98.0 | 1.5 | 54.6 | 14.4 |
| 2 −2 4 | 2.1022 | 42.99 | 2 | 343.1 | 18.2 | 73.9 | 26.2 |
| 1 2 −4 | 2.1009 | 43.02 | 2 | 155.3 | 3.7 | 65.1 | 20.3 |
| −3 4 1 | 2.1009 | 43.02 | 2 | 192.5 | 5.7 | 45.6 | 10.0 |
| 3 −4 1 | 2.0920 | 43.21 | 2 | 85.7 | 1.1 | 58.1 | 16.1 |
| 3 2 0 | 2.0915 | 43.22 | 2 | 222.0 | 7.5 | 49.5 | 11.7 |
| −4 2 2 | 2.0890 | 43.28 | 2 | 111.5 | 1.9 | 76.5 | 27.8 |
| 4 0 1 | 2.0717 | 43.65 | 2 | 337.3 | 17.0 | 76.9 | 27.6 |
| 3 2 −1 | 2.0685 | 43.73 | 2 | 247.5 | 9.1 | 72.4 | 24.5 |
| 0 0 5 | 2.0466 | 44.22 | 2 | 45.8 | 0.3 | 58.0 | 15.4 |
| 4 −2 2 | 2.0328 | 44.54 | 2 | 237.2 | 8.1 | 142.5 | 91.7 |
| 1 2 4 | 2.0222 | 44.78 | 2 | 460.8 | 30.0 | 132.8 | 78.9 |
| 3 2 −2 | 1.9690 | 46.06 | 2 | 216.5 | 6.2 | 84.4 | 30.3 |
| 3 −4 2 | 1.9683 | 46.08 | 2 | 399.5 | 21.2 | 117.5 | 58.7 |
| 1 4 −1 | 1.9618 | 46.24 | 2 | 251.2 | 8.3 | 60.5 | 15.5 |
| 1 −4 3 | 1.9486 | 46.57 | 2 | 257.9 | 8.6 | 45.4 | 8.6 |
| −3 2 4 | 1.9463 | 46.63 | 2 | 206.9 | 5.5 | 59.8 | 14.9 |
| 1 4 1 | 1.9366 | 46.88 | 2 | 166.0 | 3.5 | 87.7 | 31.8 |
| −1 4 3 | 1.9221 | 47.25 | 2 | 236.2 | 7.0 | 52.1 | 11.1 |
| −4 2 3 | 1.9115 | 47.53 | 2 | 283.0 | 9.9 | 119.3 | 57.5 |
| 3 2 2 | 1.9046 | 47.71 | 2 | 218.1 | 5.8 | 93.2 | 34.8 |
| 4 −4 0 | 1.8982 | 47.88 | 2 | 108.1 | 1.4 | 55.6 | 12.3 |
| 3 −2 4 | 1.8866 | 48.20 | 2 | 193.4 | 4.5 | 72.2 | 20.6 |
| 2 0 −5 | 1.8812 | 48.34 | 2 | 256.0 | 7.8 | 89.6 | 31.5 |
| 0 4 −3 | 1.8808 | 48.35 | 2 | 232.7 | 6.4 | 74.6 | 21.8 |
| 0 2 −5 | 1.8769 | 48.46 | 2 | 220.2 | 5.7 | 58.7 | 13.5 |
| 1 4 −2 | 1.8730 | 48.57 | 2 | 193.9 | 4.4 | 82.6 | 26.6 |
| −1 2 5 | 1.8715 | 48.61 | 2 | 264.7 | 8.2 | 58.8 | 13.4 |
| 4 0 −3 | 1.8509 | 49.19 | 2 | 252.3 | 7.3 | 55.9 | 11.9 |
| 4 −2 3 | 1.8475 | 49.28 | 2 | 281.0 | 9.0 | 71.1 | 19.2 |
| 1 4 2 | 1.8298 | 49.79 | 2 | 321.6 | 11.5 | 73.3 | 20.0 |
| 3 2 −3 | 1.8219 | 50.02 | 2 | 232.7 | 6.0 | 48.2 | 8.6 |
| 5 −2 0 | 1.8183 | 50.13 | 2 | 178.9 | 3.5 | 51.3 | 9.7 |
| 1 2 −5 | 1.7953 | 50.82 | 2 | 308.0 | 10.1 | 97.4 | 34.3 |
| −4 4 2 | 1.7914 | 50.93 | 2 | 250.8 | 6.6 | 87.6 | 27.6 |
| 4 −4 2 | 1.7682 | 51.65 | 2 | 206.7 | 4.4 | 66.1 | 15.3 |
| 3 2 3 | 1.7465 | 52.34 | 2 | 358.1 | 12.7 | 108.2 | 40.3 |
| 1 −4 4 | 1.7435 | 52.44 | 2 | 205.9 | 4.2 | 87.0 | 26.0 |
| 2 4 −1 | 1.7249 | 53.05 | 2 | 199.7 | 3.8 | 75.2 | 19.0 |
| 2 −4 4 | 1.7197 | 53.22 | 2 | 190.4 | 3.5 | 66.8 | 14.9 |
| −1 4 4 | 1.7182 | 53.27 | 2 | 231.1 | 5.1 | 98.9 | 32.7 |
| −2 4 4 | 1.7172 | 53.31 | 2 | 285.9 | 7.8 | 91.1 | 27.7 |
| 5 0 0 | 1.7092 | 53.57 | 2 | 133.5 | 1.7 | 92.0 | 28.0 |
| 5 0 −1 | 1.6991 | 53.92 | 2 | 179.9 | 3.0 | 64.2 | 13.5 |
| −4 4 3 | 1.6730 | 54.83 | 2 | 103.4 | 1.0 | 52.0 | 8.6 |
| 3 2 −4 | 1.6582 | 55.36 | 2 | 132.1 | 1.5 | 82.0 | 21.1 |
| 1 0 6 | 1.6574 | 55.39 | 2 | 226.3 | 4.5 | 60.6 | 11.5 |
| 5 −4 0 | 1.6565 | 55.42 | 2 | 198.9 | 3.4 | 66.8 | 14.0 |
| 0 4 4 | 1.6536 | 55.53 | 2 | 146.3 | 1.9 | 64.4 | 12.9 |
| −3 4 4 | 1.6509 | 55.63 | 2 | 152.9 | 2.0 | 59.6 | 11.1 |
| 2 4 2 | 1.6260 | 56.56 | 2 | 172.1 | 2.5 | 71.4 | 15.5 |
| 4 0 4 | 1.6027 | 57.45 | 2 | 327.8 | 8.6 | 55.4 | 9.1 |
| −1 2 6 | 1.6000 | 57.56 | 2 | 199.5 | 3.2 | 55.8 | 9.2 |
| −5 4 2 | 1.5884 | 58.02 | 2 | 159.9 | 2.0 | 78.3 | 17.9 |
| 3 2 4 | 1.5829 | 58.24 | 2 | 128.9 | 1.3 | 62.3 | 11.2 |
| 2 4 −3 | 1.5742 | 58.59 | 2 | 217.8 | 3.6 | 62.2 | 11.1 |
| 5 −4 2 | 1.5638 | 59.02 | 2 | 127.1 | 1.2 | 59.9 | 10.2 |
| 2 0 6 | 1.5586 | 59.24 | 2 | 202.0 | 3.1 | 82.6 | 19.3 |
| 1 −4 5 | 1.5547 | 59.40 | 2 | 128.7 | 1.2 | 75.2 | 15.9 |
| −4 2 5 | 1.5429 | 59.90 | 2 | 173.9 | 2.2 | 66.1 | 12.1 |
| 2 −4 5 | 1.5358 | 60.20 | 2 | 202.5 | 3.0 | 87.0 | 20.9 |
| −2 4 5 | 1.5336 | 60.30 | 2 | 100.3 | 0.7 | 59.2 | 9.7 |
| −1 4 5 | 1.5323 | 60.36 | 2 | 55.3 | 0.2 | 69.0 | 13.1 |
| −1 6 1 | 1.5260 | 60.63 | 2 | 148.9 | 1.6 | 65.3 | 11.6 |
| 0 4 −5 | 1.5235 | 60.75 | 2 | 177.8 | 2.2 | 63.8 | 11.1 |
| −5 4 3 | 1.5060 | 61.53 | 2 | 200.8 | 2.8 | 80.1 | 17.1 |
| −2 6 2 | 1.4993 | 61.83 | 2 | 277.7 | 5.3 | 96.0 | 24.4 |
| 3 0 −6 | 1.4951 | 62.02 | 2 | 97.9 | 0.6 | 73.3 | 14.2 |
| 6 −2 1 | 1.4910 | 62.22 | 2 | 208.6 | 2.9 | 69.0 | 12.5 |
| 3 −6 2 | 1.4810 | 62.68 | 2 | 184.0 | 2.2 | 64.6 | 10.8 |
| 4 −6 0 | 1.4752 | 62.96 | 2 | 229.5 | 3.4 | 59.2 | 9.0 |
| 3 4 −2 | 1.4699 | 63.21 | 2 | 161.6 | 1.7 | 80.1 | 16.5 |
| 4 −6 1 | 1.4587 | 63.75 | 2 | 91.8 | 0.5 | 60.5 | 9.3 |
| 3 0 6 | 1.4335 | 65.01 | 2 | 166.7 | 1.7 | 92.8 | 21.2 |
| 6 0 0 | 1.4244 | 65.48 | 2 | 53.5 | 0.2 | 67.7 | 11.2 |
| 6 0 −1 | 1.4201 | 65.70 | 2 | 270.0 | 4.3 | 115.1 | 32.2 |
| −4 6 2 | 1.4200 | 65.70 | 2 | 109.7 | 0.7 | 60.9 | 9.0 |
| 5 2 1 | 1.4140 | 66.02 | 2 | 229.7 | 3.1 | 70.7 | 12.1 |
| 2 0 −7 | 1.4039 | 66.56 | 2 | 277.0 | 4.5 | 99.5 | 23.6 |
| −6 4 2 | 1.4024 | 66.63 | 2 | 213.2 | 2.6 | 70.7 | 11.9 |
| 1 −2 7 | 1.3949 | 67.04 | 2 | 233.9 | 3.1 | 62.0 | 9.1 |
| 1 6 0 | 1.3783 | 67.96 | 2 | 102.6 | 0.6 | 63.7 | 9.4 |
| 5 −6 0 | 1.3758 | 68.09 | 2 | 227.1 | 2.9 | 83.5 | 16.1 |
| 1 6 −1 | 1.3718 | 68.32 | 2 | 208.9 | 2.4 | 87.5 | 17.6 |
| −1 4 6 | 1.3708 | 68.38 | 2 | 168.9 | 1.6 | 68.9 | 10.9 |
| 0 4 −6 | 1.3690 | 68.48 | 2 | 158.8 | 1.4 | 76.9 | 13.6 |
| 0 6 −3 | 1.3687 | 68.50 | 2 | 157.9 | 1.4 | 86.5 | 17.2 |
| 4 0 −6 | 1.3651 | 68.71 | 2 | 85.3 | 0.4 | 84.6 | 16.3 |
| 2 0 7 | 1.3634 | 68.80 | 2 | 73.4 | 0.3 | 66.6 | 10.1 |
| 3 4 3 | 1.3627 | 68.84 | 2 | 116.7 | 0.7 | 73.8 | 12.4 |
| 1 6 1 | 1.3602 | 68.99 | 2 | 161.3 | 1.4 | 67.4 | 10.3 |
| 4 −6 3 | 1.3507 | 69.54 | 2 | 168.6 | 1.5 | 71.1 | 11.4 |
| 5 2 −3 | 1.3483 | 69.68 | 2 | 255.3 | 3.4 | 76.9 | 13.3 |

### Limits

As a test, six supercells were drawn from the harmonic phonons' own distribution of displacements, with zero-point motion. This is the rms force that the harmonic constants miss in them, as a share of the whole, at the first of 100, 300 and 600 K where it passes 40%. The test's supercell is smaller than the phonons', and has harmonic constants of its own. A large share need not shift an element's mean frequency much.

| T (K) | All atoms of S6 | F | Ga | Sb |
| --- | --- | --- | --- | --- |
| 600 | 43% | 43% | 44% | 43% |

Texture, absorption, anomalous scattering and diffuse scattering are left out. With the force constants interpolated between the supercell's own wave vectors, S6 has imaginary modes down to 0.29i THz, which are left out of any sum that meets them. At q = (−1/21, 2/21, 2/21) in the conventional cell's reciprocal axes, interpolation gives 0.29i THz, and a supercell that holds that wave vector gives 0.20 THz. So that mode is an artefact of the interpolation. In S6 43% of the rms force at 600 K isn't harmonic, so its values at that temperature and above are rough. No separate long-range electric term is added to the phonons, so the splitting of longitudinal from transverse optical modes is missing at Γ and rough near it.

## Local structure and the atoms' vibrations of polymorph S6

The phonons here are calculated in the learned interatomic potential that was used for the structure search.

Total scattering and X-ray absorption fine structure see distances between atoms, blurred by vibration. Neighbours tend to move together, so the blur is less than their separate motions would give. For two atoms joined by the unit vector d, the mean square relative displacement is σ² = d·U₁·d + d·U₂·d − 2⟨(d·u₁)(d·u₂)⟩, where U is an atom's own mean square displacement and the last term is summed over all the phonons with their phases.

### Polymorph S6

The phonons are the learned potential's, from a supercell of 2968 atoms and a mesh of 8×6×6 wave vectors. Distances are those of its static structure, with no thermal expansion.

#### Near contacts

Each row is a set of contacts that symmetry makes equal, in the first shell of its two elements. Two elements are listed if their shortest distance is within 1.25 times the larger of their nearest-neighbour distances. A shell ends at the widest gap in their distances that begins within 1.35 times the shortest. σ² is in Å². The last column is the share of the two atoms' separate motion at 300 K that their moving together removes.

| Pair | Length (Å) | In the primitive cell | σ² at 20 K | σ² at 100 K | σ² at 200 K | σ² at 300 K | σ² at 450 K | σ² at 600 K | Correlation |
| --- | --- | --- | --- | --- | --- | --- | --- | --- | --- |
| Ga–F | 1.816 | 1 | 0.0021 | 0.0022 | 0.0023 | 0.0026 | 0.0033 | 0.0041 | 90% |
| Ga–F | 1.818 | 1 | 0.0021 | 0.0022 | 0.0023 | 0.0026 | 0.0033 | 0.0041 | 89% |
| Ga–F | 1.824 | 1 | 0.0022 | 0.0022 | 0.0024 | 0.0028 | 0.0035 | 0.0044 | 86% |
| Ga–F | 1.827 | 1 | 0.0022 | 0.0023 | 0.0025 | 0.0029 | 0.0036 | 0.0045 | 86% |
| Ga–F | 1.874 | 1 | 0.0025 | 0.0026 | 0.0029 | 0.0035 | 0.0046 | 0.0058 | 85% |
| Ga–F | 1.878 | 1 | 0.0024 | 0.0024 | 0.0027 | 0.0033 | 0.0042 | 0.0053 | 86% |
| Ga–F | 1.880 | 1 | 0.0025 | 0.0026 | 0.0030 | 0.0036 | 0.0048 | 0.0060 | 84% |
| Ga–F | 1.882 | 1 | 0.0026 | 0.0026 | 0.0030 | 0.0036 | 0.0048 | 0.0060 | 84% |
| Ga–F | 1.883 | 1 | 0.0026 | 0.0027 | 0.0030 | 0.0037 | 0.0049 | 0.0061 | 85% |
| Ga–F | 1.883 | 1 | 0.0024 | 0.0025 | 0.0028 | 0.0034 | 0.0044 | 0.0056 | 85% |
| Ga–F | 1.888 | 1 | 0.0026 | 0.0027 | 0.0030 | 0.0037 | 0.0048 | 0.0061 | 83% |
| Ga–F | 1.895 | 1 | 0.0025 | 0.0026 | 0.0030 | 0.0036 | 0.0048 | 0.0060 | 85% |
| Ga–F | 1.898 | 1 | 0.0026 | 0.0027 | 0.0031 | 0.0037 | 0.0050 | 0.0063 | 80% |
| Ga–F | 1.899 | 1 | 0.0025 | 0.0027 | 0.0031 | 0.0037 | 0.0049 | 0.0062 | 81% |
| Ga–F | 1.899 | 1 | 0.0025 | 0.0026 | 0.0031 | 0.0037 | 0.0049 | 0.0062 | 84% |
| Ga–F | 1.899 | 1 | 0.0027 | 0.0028 | 0.0032 | 0.0039 | 0.0052 | 0.0066 | 82% |
| Ga–F | 1.901 | 1 | 0.0025 | 0.0026 | 0.0030 | 0.0037 | 0.0048 | 0.0061 | 80% |
| Ga–F | 1.909 | 1 | 0.0026 | 0.0027 | 0.0032 | 0.0039 | 0.0052 | 0.0066 | 80% |
| Ga–F | 1.910 | 1 | 0.0028 | 0.0029 | 0.0035 | 0.0043 | 0.0058 | 0.0074 | 78% |
| Ga–F | 1.914 | 1 | 0.0029 | 0.0030 | 0.0036 | 0.0045 | 0.0060 | 0.0077 | 83% |
| Ga–F | 1.920 | 1 | 0.0028 | 0.0029 | 0.0034 | 0.0043 | 0.0057 | 0.0073 | 81% |
| Ga–F | 1.926 | 1 | 0.0029 | 0.0031 | 0.0038 | 0.0048 | 0.0066 | 0.0084 | 76% |
| Ga–F | 1.948 | 1 | 0.0029 | 0.0031 | 0.0037 | 0.0047 | 0.0064 | 0.0082 | 79% |
| Ga–F | 1.948 | 1 | 0.0029 | 0.0032 | 0.0039 | 0.0050 | 0.0068 | 0.0087 | 81% |
| Sb–F | 1.878 | 1 | 0.0016 | 0.0016 | 0.0017 | 0.0018 | 0.0022 | 0.0026 | 95% |
| Sb–F | 1.883 | 1 | 0.0016 | 0.0017 | 0.0017 | 0.0019 | 0.0023 | 0.0027 | 97% |
| Sb–F | 1.898 | 1 | 0.0017 | 0.0017 | 0.0018 | 0.0020 | 0.0024 | 0.0029 | 94% |
| Sb–F | 1.899 | 1 | 0.0017 | 0.0017 | 0.0018 | 0.0020 | 0.0024 | 0.0029 | 94% |
| Sb–F | 1.906 | 1 | 0.0017 | 0.0018 | 0.0018 | 0.0020 | 0.0025 | 0.0030 | 94% |
| Sb–F | 1.908 | 1 | 0.0018 | 0.0018 | 0.0019 | 0.0021 | 0.0025 | 0.0030 | 94% |
| Sb–F | 1.921 | 1 | 0.0018 | 0.0019 | 0.0020 | 0.0022 | 0.0027 | 0.0033 | 92% |
| Sb–F | 1.923 | 1 | 0.0018 | 0.0019 | 0.0020 | 0.0022 | 0.0027 | 0.0034 | 93% |
| Sb–F | 1.924 | 1 | 0.0018 | 0.0019 | 0.0020 | 0.0022 | 0.0027 | 0.0034 | 94% |
| Sb–F | 1.925 | 1 | 0.0019 | 0.0019 | 0.0020 | 0.0022 | 0.0028 | 0.0034 | 93% |
| Sb–F | 1.926 | 1 | 0.0019 | 0.0019 | 0.0020 | 0.0022 | 0.0027 | 0.0034 | 93% |
| Sb–F | 1.929 | 1 | 0.0019 | 0.0019 | 0.0020 | 0.0023 | 0.0028 | 0.0035 | 93% |
| Sb–F | 1.929 | 1 | 0.0019 | 0.0019 | 0.0021 | 0.0023 | 0.0029 | 0.0036 | 92% |
| Sb–F | 1.929 | 1 | 0.0019 | 0.0019 | 0.0020 | 0.0023 | 0.0029 | 0.0035 | 91% |
| Sb–F | 1.937 | 1 | 0.0019 | 0.0020 | 0.0021 | 0.0024 | 0.0030 | 0.0037 | 92% |
| Sb–F | 1.941 | 1 | 0.0020 | 0.0020 | 0.0022 | 0.0026 | 0.0033 | 0.0041 | 91% |
| Sb–F | 1.942 | 1 | 0.0020 | 0.0020 | 0.0021 | 0.0024 | 0.0030 | 0.0038 | 91% |
| Sb–F | 1.955 | 1 | 0.0020 | 0.0021 | 0.0022 | 0.0026 | 0.0033 | 0.0041 | 90% |
| Sb–F | 1.979 | 1 | 0.0022 | 0.0023 | 0.0026 | 0.0032 | 0.0041 | 0.0052 | 88% |
| Sb–F | 1.981 | 1 | 0.0022 | 0.0023 | 0.0026 | 0.0031 | 0.0040 | 0.0050 | 86% |
| Sb–F | 2.014 | 1 | 0.0023 | 0.0024 | 0.0028 | 0.0034 | 0.0045 | 0.0057 | 86% |
| Sb–F | 2.028 | 1 | 0.0024 | 0.0026 | 0.0031 | 0.0038 | 0.0051 | 0.0066 | 86% |
| Sb–F | 2.063 | 1 | 0.0026 | 0.0028 | 0.0035 | 0.0044 | 0.0059 | 0.0076 | 81% |
| Sb–F | 2.079 | 1 | 0.0027 | 0.0030 | 0.0038 | 0.0048 | 0.0066 | 0.0085 | 79% |
| Sb–F | 2.084 | 1 | 0.0030 | 0.0033 | 0.0043 | 0.0055 | 0.0077 | 0.0099 | 73% |
| Sb–F | 2.111 | 1 | 0.0029 | 0.0033 | 0.0043 | 0.0056 | 0.0078 | 0.0101 | 75% |
| Sb–F | 2.112 | 1 | 0.0029 | 0.0033 | 0.0043 | 0.0056 | 0.0078 | 0.0101 | 78% |
| Sb–F | 2.117 | 1 | 0.0029 | 0.0032 | 0.0040 | 0.0051 | 0.0071 | 0.0091 | 80% |
| Sb–F | 2.121 | 1 | 0.0034 | 0.0039 | 0.0053 | 0.0071 | 0.0101 | 0.0131 | 71% |
| Sb–F | 2.129 | 1 | 0.0030 | 0.0035 | 0.0047 | 0.0062 | 0.0086 | 0.0112 | 68% |
| Sb–F | 2.130 | 1 | 0.0034 | 0.0039 | 0.0054 | 0.0073 | 0.0103 | 0.0134 | 71% |
| Sb–F | 2.131 | 1 | 0.0031 | 0.0034 | 0.0043 | 0.0057 | 0.0079 | 0.0102 | 80% |
| Sb–F | 2.132 | 1 | 0.0031 | 0.0037 | 0.0051 | 0.0067 | 0.0095 | 0.0123 | 68% |
| Sb–F | 2.149 | 1 | 0.0034 | 0.0040 | 0.0056 | 0.0075 | 0.0107 | 0.0139 | 65% |
| Sb–F | 2.168 | 1 | 0.0033 | 0.0037 | 0.0049 | 0.0065 | 0.0091 | 0.0118 | 77% |
| Sb–F | 2.178 | 1 | 0.0033 | 0.0037 | 0.0050 | 0.0067 | 0.0094 | 0.0123 | 75% |

Where a shell is narrow, a measurement sees its thermal σ² and the static variance of its lengths added together. By kind, and split at any gap of over 0.2 Å, these are:

| Pair | Contacts in the primitive cell | Mean length (Å) | Static variance (Å²) | Thermal σ² at 20 K (Å²) | At 300 K | Range of lengths (Å) | Range of σ² at 300 K |
| --- | --- | --- | --- | --- | --- | --- | --- |
| Ga–F | 24 | 1.888 | 0.0013 | 0.0026 | 0.0037 | 1.816 to 1.948 | 0.0026 to 0.0050 |
| Sb–F | 36 | 2.007 | 0.0096 | 0.0024 | 0.0038 | 1.878 to 2.178 | 0.0018 to 0.0075 |

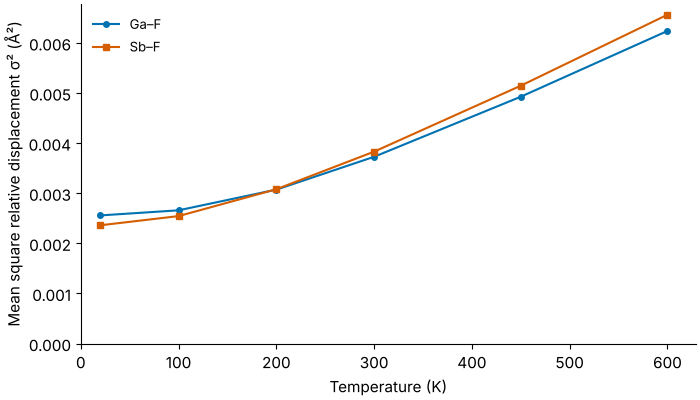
The mean σ² of each kind of near contact in S6. A stiff bond has a small value that rises slowly.

#### Pair distribution

Every pair within 13.5 Å adds a Gaussian of variance σ² at its distance. With ρᵢⱼ(r) the pairs of two elements per Å and per atom, each counted from both of its atoms, ρ the atoms per Å³ and w an element's weight, G(r) = Σ wᵢ·wⱼ·ρᵢⱼ(r)/(⟨w⟩²·r) − 4πr·ρ. Here ρ = 1/14.554. For X-rays w is taken as the atomic number, and for neutrons it is the natural element's scattering length in pymatgen's table. At 300 K, in 1/Å²:

| r (Å) | X-rays | neutrons |
| --- | --- | --- |
| 1.20 | −1.04 | −1.04 |
| 1.30 | −1.12 | −1.12 |
| 1.40 | −1.21 | −1.21 |
| 1.50 | −1.30 | −1.30 |
| 1.60 | −1.38 | −1.38 |
| 1.70 | −1.42 | −1.39 |
| 1.80 | −0.22 | 0.21 |
| 1.90 | 4.19 | 3.95 |
| 2.00 | 1.12 | 0.66 |
| 2.10 | −0.02 | −0.58 |
| 2.20 | −0.82 | −1.16 |
| 2.30 | −1.49 | −1.54 |
| 2.40 | −1.37 | −0.93 |
| 2.50 | −0.93 | 0.81 |
| 2.60 | −0.56 | 2.58 |
| 2.70 | −0.60 | 2.60 |
| 2.80 | −0.91 | 1.21 |
| 2.90 | −1.14 | −0.06 |
| 3.00 | −1.25 | −0.67 |
| 3.10 | −1.39 | −0.92 |
| 3.20 | −1.59 | −1.10 |
| 3.30 | −1.75 | −1.20 |
| 3.40 | −1.69 | −1.15 |
| 3.50 | −1.16 | −0.85 |
| 3.60 | −0.64 | −0.54 |
| 3.70 | −0.39 | −0.35 |
| 3.80 | 0.75 | −0.09 |
| 3.90 | 1.36 | −0.12 |
| 4.00 | 1.11 | −0.14 |
| 4.10 | 1.46 | 0.09 |
| 4.20 | 1.88 | 0.34 |
| 4.30 | 2.30 | 0.58 |
| 4.40 | 2.73 | 0.83 |
| 4.50 | 3.10 | 1.09 |
| 4.60 | 3.22 | 1.27 |
| 4.70 | 2.68 | 1.16 |
| 4.80 | 1.34 | 0.75 |
| 4.90 | −0.12 | 0.29 |
| 5.00 | −1.06 | −0.05 |
| 5.10 | −1.49 | −0.27 |
| 5.20 | −1.53 | −0.36 |
| 5.30 | −1.28 | −0.38 |
| 5.40 | −0.96 | −0.44 |
| 5.50 | −0.83 | −0.48 |
| 5.60 | −0.94 | −0.45 |
| 5.70 | −1.11 | −0.38 |
| 5.80 | −1.07 | −0.28 |
| 5.90 | −0.76 | −0.15 |
| 6.00 | −0.40 | −0.06 |
| 6.10 | −0.24 | −0.04 |
| 6.20 | −0.50 | −0.16 |
| 6.30 | −0.83 | −0.34 |
| 6.40 | −0.75 | −0.41 |
| 6.50 | −0.27 | −0.34 |
| 6.60 | 0.18 | −0.19 |
| 6.70 | 0.21 | −0.04 |
| 6.80 | −0.11 | 0.11 |
| 6.90 | −0.38 | 0.30 |
| 7.00 | −0.29 | 0.42 |
| 7.10 | 0.24 | 0.44 |
| 7.20 | 0.94 | 0.41 |
| 7.30 | 1.25 | 0.33 |
| 7.40 | 0.93 | 0.18 |
| 7.50 | 0.44 | −0.01 |
| 7.60 | 0.18 | −0.18 |
| 7.70 | 0.12 | −0.32 |
| 7.80 | 0.12 | −0.41 |
| 7.90 | 0.08 | −0.44 |
| 8.00 | 0.10 | −0.35 |

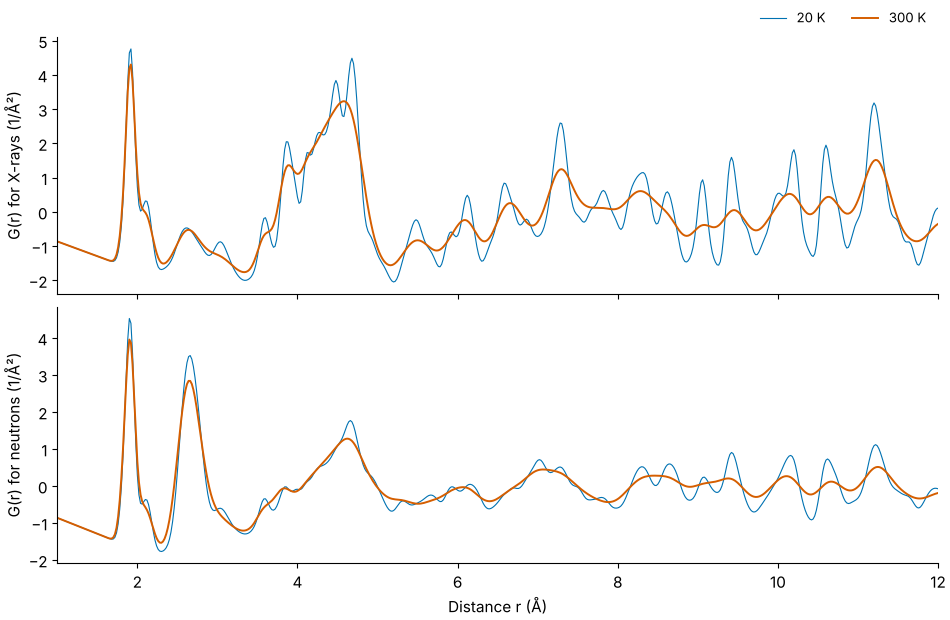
The reduced pair distribution function of S6 at 20 and 300 K, weighted for X-rays and for neutrons. The peaks' widths come from harmonic vibration alone, with no instrument's blur.

#### Kinetic energies and isotopes

An atom's kinetic energy K is half of its share of every mode's energy, and its mean force constant is its mass times its mean square angular frequency. K exceeds the classical 3kT/2 by an amount that, when hot, goes as the force constant over the mass, so among one element's sites the stiffest draws the heavy isotopes most. Modes too soft to count elsewhere are given their classical energy here. For a nominal isotope one unit heavier than the element's mean mass m, whether or not it has one, ln β = (K/kT − 3/2)/(m + 1), to first order in the mass. For the first site below at 300 K that is (47.294/25.852 − 1.5)/(19.00 + 1) = 16.47×10⁻³. Between two phases at equilibrium the difference of their 1000 ln β is the vibrational part of the fractionation, per thousand. In the heaviest elements the nucleus's size matters more.

| Element | Atoms | Nearest neighbour (Å) | K at 20 K (meV) | K at 300 K | K at 600 K | Force constant (N/m) | 1000 ln β at 300 K | At 600 K |
| --- | --- | --- | --- | --- | --- | --- | --- | --- |
| F | 1 | 1.925 | 28.349 | 47.294 | 82.101 | 140 | 16.47 | 4.40 |
| F | 1 | 1.908 | 27.889 | 47.470 | 82.227 | 145 | 16.81 | 4.52 |
| F | 1 | 1.874 | 26.460 | 46.009 | 81.361 | 117 | 13.99 | 3.68 |
| F | 1 | 1.929 | 28.102 | 47.224 | 82.059 | 139 | 16.34 | 4.35 |
| F | 1 | 1.981 | 26.836 | 46.195 | 81.462 | 120 | 14.35 | 3.78 |
| F | 1 | 1.818 | 27.606 | 46.995 | 81.941 | 135 | 15.89 | 4.24 |
| F | 1 | 1.941 | 27.019 | 46.600 | 81.710 | 128 | 15.13 | 4.02 |
| F | 1 | 1.883 | 29.211 | 47.264 | 82.037 | 138 | 16.41 | 4.33 |
| F | 1 | 1.883 | 28.051 | 48.057 | 82.600 | 157 | 17.95 | 4.88 |
| F | 1 | 1.948 | 29.113 | 47.311 | 82.068 | 139 | 16.50 | 4.36 |
| F | 1 | 1.955 | 25.147 | 45.974 | 81.378 | 118 | 13.92 | 3.70 |
| F | 1 | 1.910 | 26.337 | 46.029 | 81.380 | 117 | 14.02 | 3.70 |
| F | 1 | 1.923 | 25.897 | 46.675 | 81.794 | 131 | 15.28 | 4.10 |
| F | 1 | 2.084 | 24.901 | 45.193 | 80.913 | 103 | 12.41 | 3.25 |
| F | 1 | 1.920 | 27.279 | 46.369 | 81.557 | 123 | 14.68 | 3.87 |
| F | 1 | 1.827 | 26.415 | 46.226 | 81.503 | 121 | 14.41 | 3.82 |
| F | 1 | 1.926 | 27.160 | 46.831 | 81.853 | 133 | 15.58 | 4.16 |
| F | 1 | 1.921 | 27.340 | 47.044 | 81.979 | 137 | 15.99 | 4.28 |
| F | 1 | 1.899 | 30.272 | 47.795 | 82.339 | 147 | 17.44 | 4.63 |
| F | 1 | 1.882 | 28.183 | 46.738 | 81.745 | 129 | 15.40 | 4.05 |
| F | 1 | 1.895 | 30.513 | 48.032 | 82.477 | 152 | 17.90 | 4.76 |
| F | 1 | 1.906 | 28.134 | 47.590 | 82.298 | 147 | 17.04 | 4.59 |
| F | 1 | 1.899 | 27.788 | 47.629 | 82.335 | 148 | 17.12 | 4.62 |
| F | 1 | 1.914 | 26.836 | 45.963 | 81.319 | 115 | 13.90 | 3.64 |
| F | 1 | 1.942 | 27.452 | 46.792 | 81.809 | 131 | 15.50 | 4.11 |
| F | 1 | 1.878 | 28.848 | 48.430 | 82.814 | 164 | 18.67 | 5.08 |
| F | 1 | 1.816 | 27.287 | 46.736 | 81.793 | 131 | 15.39 | 4.10 |
| F | 1 | 1.929 | 26.975 | 46.784 | 81.826 | 132 | 15.48 | 4.13 |
| F | 1 | 1.880 | 28.172 | 46.881 | 81.844 | 132 | 15.67 | 4.15 |
| F | 1 | 1.979 | 28.467 | 46.820 | 81.786 | 130 | 15.56 | 4.09 |
| F | 1 | 1.948 | 27.380 | 46.466 | 81.615 | 125 | 14.87 | 3.93 |
| F | 1 | 1.937 | 25.783 | 46.373 | 81.604 | 125 | 14.69 | 3.92 |
| F | 1 | 1.926 | 26.302 | 45.832 | 81.262 | 114 | 13.64 | 3.58 |
| F | 1 | 1.924 | 26.821 | 47.127 | 82.036 | 139 | 16.15 | 4.33 |
| F | 1 | 2.121 | 25.045 | 45.080 | 80.841 | 100 | 12.19 | 3.18 |
| F | 1 | 1.899 | 28.507 | 46.892 | 81.836 | 131 | 15.69 | 4.14 |
| F | 1 | 1.824 | 26.952 | 46.399 | 81.597 | 124 | 14.74 | 3.91 |
| F | 1 | 1.898 | 28.568 | 48.035 | 82.555 | 155 | 17.91 | 4.83 |
| F | 1 | 1.929 | 26.678 | 46.689 | 81.775 | 130 | 15.30 | 4.08 |
| F | 1 | 1.898 | 30.606 | 47.940 | 82.416 | 150 | 17.72 | 4.70 |
| F | 1 | 1.888 | 29.645 | 47.320 | 82.052 | 138 | 16.52 | 4.35 |
| F | 1 | 1.878 | 31.742 | 48.688 | 82.842 | 163 | 19.17 | 5.11 |
| Ga | 1 | 1.827 | 24.016 | 44.939 | 80.783 | 363 | 3.37 | 0.88 |
| Ga | 1 | 1.816 | 24.220 | 45.022 | 80.831 | 368 | 3.42 | 0.90 |
| Ga | 1 | 1.824 | 23.910 | 44.851 | 80.735 | 357 | 3.32 | 0.87 |
| Ga | 1 | 1.818 | 24.362 | 45.082 | 80.865 | 372 | 3.45 | 0.90 |
| Sb | 1 | 1.898 | 14.990 | 41.990 | 79.253 | 335 | 1.01 | 0.27 |
| Sb | 1 | 1.899 | 14.574 | 42.112 | 79.329 | 350 | 1.05 | 0.28 |
| Sb | 1 | 1.923 | 14.906 | 42.068 | 79.299 | 344 | 1.04 | 0.27 |
| Sb | 1 | 1.878 | 14.333 | 42.163 | 79.369 | 359 | 1.07 | 0.29 |
| Sb | 1 | 1.941 | 15.213 | 42.001 | 79.252 | 334 | 1.02 | 0.27 |
| Sb | 1 | 1.926 | 14.797 | 41.829 | 79.159 | 315 | 0.96 | 0.25 |
| Sb | 1 | 1.908 | 14.560 | 42.104 | 79.324 | 349 | 1.05 | 0.28 |
| Sb | 1 | 1.906 | 14.725 | 42.089 | 79.317 | 348 | 1.04 | 0.28 |
| Sb | 1 | 1.883 | 14.429 | 42.163 | 79.363 | 358 | 1.07 | 0.28 |
| Sb | 1 | 1.929 | 14.838 | 42.003 | 79.261 | 336 | 1.02 | 0.27 |

### Limits

As a test, six supercells were drawn from the harmonic phonons' own distribution of displacements, with zero-point motion. This is the rms force that the harmonic constants miss in them, as a share of the whole, at the first of 100, 300 and 600 K where it passes 40%. The test's supercell is smaller than the phonons', and has harmonic constants of its own. A large share need not shift an element's mean frequency much.

| T (K) | All atoms of S6 | F | Ga | Sb |
| --- | --- | --- | --- | --- |
| 600 | 43% | 43% | 44% | 43% |

The motion is harmonic, so the peaks are symmetric. These values have no error bar of their own. With the force constants interpolated between the supercell's own wave vectors, S6 has imaginary modes down to 0.29i THz, which are left out of any sum that meets them. At q = (−1/21, 2/21, 2/21) in the conventional cell's reciprocal axes, interpolation gives 0.29i THz, and a supercell that holds that wave vector gives 0.20 THz. So that mode is an artefact of the interpolation. In S6 43% of the rms force at 600 K isn't harmonic, so its values at that temperature and above are rough. No separate long-range electric term is added to the phonons, so the splitting of longitudinal from transverse optical modes is missing at Γ and rough near it.
